# Simulated properties of KH2Pb2AuO4, polymorph F2

The nominal charges in KH2Pb2AuO4 are K +1, H +1, Pb +2, Au +1 and O -2. A structure search gave the polymorphs and their orderings their names. “The learned potential” is the interatomic potential of that search. Our DFT code, like VASP, is a plane-wave DFT code. These logs supplement a report on the compound, whose other calculations supply the inputs that aren't derived here.

F2-1, one ordering of polymorph F2, as relaxed in r²SCAN+rVV10 with no U, in fractional coordinates:
P21; a 8.254, b 5.139, c 8.407, α 90.0, β 116.1, γ 90.0
K 2a 0.515 0.470 0.186
H 2a 0.475 0.238 0.498
H 2a 0.419 0.462 0.725
Pb 2a 0.091 0.466 0.702
Pb 2a 0.826 0.457 0.940
Au 2a 0.176 0.464 0.365
O 2a 0.890 0.026 0.024
O 2a 0.905 0.524 0.229
O 2a 0.395 0.473 0.829
O 2a 0.556 0.920 0.490
K has 6 O at 2.68–3.09 Å; H has 1 O at 0.98 Å; Pb has 3 O at 2.24–2.34 Å; Au has 2 O at 2.02–2.04 Å.
By those neighbours, the K polyhedra share corners and edges with one another and form chains; no two H share an anion; the Pb polyhedra share corners with one another and form chains; no two Au share an anion. All the bonds between cations and anions together form sheets.

A calculation below may use another cell or other axes, or relax the structure again.

## Charges and bonding of KH2Pb2AuO4 in polymorph F2

Values are for ordering F2-1 (P21) alone. It stands for 100% of this polymorph's weight at 300 K, which includes any orderings that have no DFT of their own.

Bader's analysis divides space at the surfaces across which the electron density has no gradient, so that each nucleus has a basin. The basins were found in the density of all electrons, rebuilt from the projector-augmented waves, with the weights of Yu and Trinkle in critic2. The smooth valence density was then added up in them, since a grid can't resolve the cusps at the nuclei.

The cell has 20 atoms, and these vectors in Å, which fix the axes x, y and z and all fractional coordinates: a₁ = (5.1395, -0.0012, -0.0021); a₂ = (0.0012, 8.2534, 0.0637); a₃ = (0.0033, 3.6401, 7.5780). The density is that of r²SCAN+rVV10 in VASP at 600 eV, on a 5×3×3 mesh of k-points, and is tabulated on a grid of 80×120×128 points.

```
       N       E                     dE             d eps       ncg     rms          rms(c)
DAV:   1    -0.420058517617E+03   -0.42006E+03   -0.74482E+00  7128   0.486E+01    0.167E+01
DAV:   2    -0.419435567802E+03    0.62295E+00   -0.13676E+00  7456   0.220E+01    0.605E+00
DAV:   3    -0.419454515293E+03   -0.18947E-01   -0.67093E-01  8392   0.846E+00    0.101E+00
DAV:   4    -0.419446819201E+03    0.76961E-02   -0.86167E-02  8480   0.393E+00    0.122E+00
DAV:   5    -0.419448473183E+03   -0.16540E-02   -0.19867E-02  8784   0.982E-01    0.172E-01
DAV:   6    -0.419448020355E+03    0.45283E-03   -0.22373E-03  7912   0.787E-01    0.646E-02
DAV:   7    -0.419448089058E+03   -0.68704E-04   -0.66122E-04  8000   0.195E-01    0.377E-02
DAV:   8    -0.419448082856E+03    0.62025E-05   -0.59679E-05  6688   0.138E-01    0.142E-02
DAV:   9    -0.419448083152E+03   -0.29578E-06   -0.85622E-06  3728   0.459E-02
   1 F= -.41944808E+03 E0= -.41944808E+03  d E =-.267101E-21
```

This is critic2's table, with the atoms in order of atomic number. Volumes are in bohr³, each of 0.14818 Å³. The last column has the valence electrons in each basin, and the columns cp, ncp and mult, which label the sites, aren't used. Nor are Pop and Lap, the sums of the whole density and its Laplacian, which the cusps spoil.

```
* Integrated atomic properties
# Integrable properties 1 to 4
# Id   cp   ncp   Name  Z   mult     Volume            Pop             Lap          electrons
  1    1    1      H    1   --   1.15983903E+01  3.64403419E-01  2.07556140E-02  3.62085735E-01
  2    2    2      H    1   --   1.20974187E+01  3.98991382E-01  1.98096574E+00  3.96661608E-01
  3    3    1      H    1   --   1.15981167E+01  3.64370669E-01  2.06865783E-02  3.62052262E-01
  4    4    2      H    1   --   1.21018959E+01  3.99015562E-01  2.06573953E+00  3.96685665E-01
  5    5    3      O    8   --   9.45833489E+01  9.28342401E+00  1.47911577E+01  7.22051094E+00
  6    6    4      O    8   --   9.65102315E+01  9.10608427E+00 -2.43499884E+00  7.11896425E+00
  7    7    3      O    8   --   9.45793727E+01  9.28582776E+00  1.45781828E+01  7.22050394E+00
  8    8    4      O    8   --   9.65115652E+01  9.10651431E+00 -2.34922610E+00  7.11892353E+00
  9    9    5      O    8   --   1.13383981E+02  9.31540291E+00 -1.92978183E+00  7.30955926E+00
  10   10   6      O    8   --   1.11021500E+02  9.18301545E+00  1.61299240E+00  7.21091314E+00
  11   11   5      O    8   --   1.13395362E+02  9.31233115E+00 -1.97780841E+00  7.30955732E+00
  12   12   6      O    8   --   1.11010583E+02  9.18151313E+00  1.63335299E+00  7.21085809E+00
  13   13   7      K    19  --   1.33957186E+02  1.80451213E+01 -1.97958596E+00  8.14503454E+00
  14   14   7      K    19  --   1.33938735E+02  1.80822949E+01 -1.99515840E+00  8.14502739E+00
  15   15   8      Au   79  --   1.79030341E+02  8.00487332E+01 -8.81489256E+00  1.87181600E+01
  16   16   8      Au   79  --   1.79010201E+02  8.02343730E+01 -9.05439108E+00  1.87182097E+01
  17   17   9      Pb   82  --   1.62247196E+02  8.52800548E+01 -2.45070914E+00  1.47590697E+01
  18   18   10     Pb   82  --   1.66174395E+02  7.60733302E+01 -6.41851179E-01  1.47590439E+01
  19   19   9      Pb   82  --   1.62252125E+02  8.56308513E+01 -2.37412576E+00  1.47590621E+01
  20   20   10     Pb   82  --   1.66183668E+02  7.59829494E+01 -7.01304108E-01  1.47591172E+01
------------------------------------------------------------------------------------------------
  Sum                            2.16118561E+03  5.94678602E+02 -2.24289476E-11  1.72000000E+02
```

critic2 took 4.3 s, reading the grids included, with 16 threads (AMD EPYC).

The basins hold 172.000 of the cell's 172 valence electrons, and fill 320.25 of its 320.25 Å³. An atom's charge is the valence count that the calculation gives it, less the electrons N in its basin. Its radius is that of a sphere of the basin's volume.

| Site | Atoms | Fractional position | Valence | N | Charge (e) | Volume (Å³) | Radius (Å) |
| --- | --- | --- | --- | --- | --- | --- | --- |
| K | 2 | 0.470 0.765 0.314 | 9 | 8.145 | +0.855 | 19.85 | 1.68 |
| H1 | 2 | 0.238 0.725 0.002 | 1 | 0.362 | +0.638 | 1.72 | 0.74 |
| H2 | 2 | 0.462 0.669 0.775 | 1 | 0.397 | +0.603 | 1.79 | 0.75 |
| Pb1 | 2 | 0.466 0.341 0.798 | 16 | 14.759 | +1.241 | 24.04 | 1.79 |
| Pb2 | 2 | 0.457 0.076 0.560 | 16 | 14.759 | +1.241 | 24.63 | 1.80 |
| Au | 2 | 0.464 0.426 0.135 | 19 | 18.718 | +0.282 | 26.53 | 1.85 |
| O1 | 2 | 0.026 0.140 0.476 | 6 | 7.221 | -1.221 | 14.02 | 1.50 |
| O2 | 2 | 0.524 0.155 0.271 | 6 | 7.119 | -1.119 | 14.30 | 1.51 |
| O3 | 2 | 0.473 0.645 0.672 | 6 | 7.310 | -1.310 | 16.80 | 1.59 |
| O4 | 2 | 0.920 0.806 0.010 | 6 | 7.211 | -1.211 | 16.45 | 1.58 |

For an error bar the charges were found again in r²SCAN with lighter settings: 500 eV, a 2×2×2 mesh, a grid of 64×100×100 points and no rVV10.

```
* Integrated atomic properties
# Integrable properties 1 to 4
# Id   cp   ncp   Name  Z   mult     Volume            Pop             Lap          electrons
  1    1    1      H    1   --   1.10726904E+01  3.48672272E-01  8.42940498E-03  3.46358243E-01
  2    2    2      H    1   --   1.12522244E+01  3.72369693E-01 -2.18740310E+00  3.69998494E-01
  3    3    1      H    1   --   1.10712905E+01  3.48582937E-01  8.36611327E-03  3.46267765E-01
  4    4    2      H    1   --   1.12571643E+01  3.72415116E-01 -2.17343012E+00  3.70039616E-01
  5    5    3      O    8   --   9.46047324E+01  9.18321457E+00  7.15261566E+00  7.22291080E+00
  6    6    4      O    8   --   9.65391536E+01  9.04372603E+00 -2.51030392E+00  7.12096606E+00
  7    7    3      O    8   --   9.46002733E+01  9.18177443E+00  7.46108897E+00  7.22288247E+00
  8    8    4      O    8   --   9.65425969E+01  9.04374863E+00 -2.60868729E+00  7.12096126E+00
  9    9    5      O    8   --   1.14254611E+02  9.28075570E+00  1.86262223E+00  7.33654536E+00
  10   10   6      O    8   --   1.11555017E+02  9.22771905E+00  1.18382386E+00  7.22856906E+00
  11   11   5      O    8   --   1.14261108E+02  9.28408777E+00  1.87441122E+00  7.33650620E+00
  12   12   6      O    8   --   1.11540766E+02  9.22690657E+00  1.18247684E+00  7.22843399E+00
  13   13   7      K    19  --   1.34080028E+02  1.77775365E+01  6.01566615E-01  8.14450308E+00
  14   14   7      K    19  --   1.34057844E+02  1.77895818E+01  5.71898874E-01  8.14447186E+00
  15   15   8      Au   79  --   1.78927587E+02  7.20463632E+01 -1.89048451E+01  1.87165859E+01
  16   16   8      Au   79  --   1.78909514E+02  7.20451078E+01 -1.87744566E+01  1.87166645E+01
  17   17   9      Pb   82  --   1.62028342E+02  9.28725585E+01  1.25002644E+01  1.47552648E+01
  18   18   10     Pb   82  --   1.66292820E+02  7.60883943E+01  4.18555534E-02  1.47583575E+01
  19   19   9      Pb   82  --   1.62034471E+02  9.22489069E+01  1.26563017E+01  1.47552717E+01
  20   20   10     Pb   82  --   1.66303379E+02  7.62756975E+01  5.34047894E-02  1.47584409E+01
------------------------------------------------------------------------------------------------
  Sum                            2.16118561E+03  5.92058119E+02 -2.40132636E-11  1.72000000E+02
```

critic2 took 2.6 s, reading the grids included, with 16 threads (AMD EPYC).

Then they were found with those settings in the hybrid HSE06.

```
       N       E                     dE             d eps       ncg     rms          rms(c)
DAV:   1    -0.118607352408E+03   -0.11861E+03   -0.10341E+01  2494   0.476E+01    0.645E+00
DAV:   2    -0.118554190613E+03    0.53162E-01   -0.70370E-01  2702   0.919E+00    0.576E+00
DAV:   3    -0.118462558472E+03    0.91632E-01   -0.14035E-01  2426   0.536E+00    0.429E+00
DAV:   4    -0.118430376879E+03    0.32182E-01   -0.56439E-02  2426   0.324E+00    0.318E+00
DAV:   5    -0.118419009062E+03    0.11368E-01   -0.16399E-02  1572   0.180E+00    0.239E+00
DAV:   6    -0.118414800429E+03    0.42086E-02   -0.65849E-03  1514   0.105E+00    0.182E+00
DAV:   7    -0.118413408505E+03    0.13919E-02   -0.42663E-03  1520   0.647E-01    0.135E+00
DAV:   8    -0.118412851808E+03    0.55670E-03   -0.10533E-03  1126   0.431E-01    0.105E+00
DAV:   9    -0.118412615801E+03    0.23601E-03   -0.60434E-04   970   0.300E-01    0.784E-01
DAV:  10    -0.118412509994E+03    0.10581E-03   -0.34444E-04   898   0.237E-01    0.602E-01
DAV:  11    -0.118412484794E+03    0.25200E-04   -0.40398E-04   882   0.179E-01    0.459E-01
DAV:  12    -0.118412477468E+03    0.73259E-05   -0.20776E-04   870   0.189E-01    0.347E-01
DAV:  13    -0.118412478710E+03   -0.12418E-05   -0.16954E-04   846   0.144E-01    0.264E-01
DAV:  14    -0.118412484637E+03   -0.59272E-05   -0.12215E-04   844   0.129E-01
   1 F= -.11841248E+03 E0= -.11841248E+03  d E =-.662845E-90
```

```
* Integrated atomic properties
# Integrable properties 1 to 4
# Id   cp   ncp   Name  Z   mult     Volume            Pop             Lap          electrons
  1    1    1      H    1   --   1.08995851E+01  3.45955695E-01  8.72428600E-03  3.43601335E-01
  2    2    2      H    1   --   1.10546276E+01  3.68508850E-01 -2.31512232E+00  3.66139167E-01
  3    3    1      H    1   --   1.08970068E+01  3.45838400E-01  8.61140952E-03  3.43483821E-01
  4    4    2      H    1   --   1.10590363E+01  3.68539114E-01 -2.29295955E+00  3.66169130E-01
  5    5    3      O    8   --   9.61230881E+01  9.21792253E+00  1.30387915E+01  7.25688479E+00
  6    6    4      O    8   --   9.78108574E+01  9.07518662E+00 -3.14455286E+00  7.15198608E+00
  7    7    3      O    8   --   9.61184995E+01  9.21652326E+00  1.34065613E+01  7.25686755E+00
  8    8    4      O    8   --   9.78131043E+01  9.07524495E+00 -3.26225862E+00  7.15195746E+00
  9    9    5      O    8   --   1.15000999E+02  9.29938893E+00  1.82546415E+00  7.35479967E+00
  10   10   6      O    8   --   1.12154891E+02  9.24611332E+00  1.35143903E+00  7.24639145E+00
  11   11   5      O    8   --   1.15012118E+02  9.30272583E+00  1.85619083E+00  7.35478198E+00
  12   12   6      O    8   --   1.12140604E+02  9.24529446E+00  1.35914758E+00  7.24625281E+00
  13   13   7      K    19  --   1.34411860E+02  1.77743627E+01  5.15388544E-01  8.14165380E+00
  14   14   7      K    19  --   1.34392304E+02  1.77864055E+01  4.91119098E-01  8.14164579E+00
  15   15   8      Au   79  --   1.78468727E+02  7.20329057E+01 -2.22557880E+01  1.87035568E+01
  16   16   8      Au   79  --   1.78450058E+02  7.20316560E+01 -2.19815535E+01  1.87036242E+01
  17   17   9      Pb   82  --   1.60217752E+02  9.28324355E+01  1.22416525E+01  1.47166890E+01
  18   18   10     Pb   82  --   1.64464305E+02  7.60479478E+01 -1.56089236E+00  1.47183828E+01
  19   19   9      Pb   82  --   1.60222044E+02  9.22088076E+01  1.23585458E+01  1.47166747E+01
  20   20   10     Pb   82  --   1.64474146E+02  7.62352081E+01 -1.64850885E+00  1.47184572E+01
------------------------------------------------------------------------------------------------
  Sum                            2.16118561E+03  5.92056971E+02 -4.08626466E-11  1.72000000E+02
```

The error bar is the root of the sum of the squares of the two changes in each element's mean. It covers the settings and the choice between these two functionals, and not the choice of how to divide space.

| Element | First run (e) | Lighter settings (e) | HSE06 (e) | ± |
| --- | --- | --- | --- | --- |
| K | +0.855 | +0.855 | +0.858 | 0.003 |
| H | +0.621 | +0.642 | +0.645 | 0.021 |
| Pb | +1.241 | +1.243 | +1.282 | 0.039 |
| Au | +0.282 | +0.283 | +0.296 | 0.013 |
| O | -1.215 | -1.227 | -1.253 | 0.028 |

Hirshfeld's rule divides space otherwise. It shares the density at each point among the atoms in proportion to their free, neutral densities, and usually gives smaller charges. Here it was applied to the smooth valence density of the first run.

```
* Integrated atomic properties
# Integrable properties 1 to 4
# Id   cp   ncp   Name  Z   mult     Volume            Pop             Lap          electrons
  1    1    1      H    1   --   3.74941758E+01  9.31136620E-01  1.78553744E+00  9.27051873E-01
  2    2    2      H    1   --   3.30907084E+01  9.46836331E-01  1.71358323E+00  9.42140748E-01
  3    3    1      H    1   --   3.74967317E+01  9.31120967E-01  1.78554212E+00  9.27035697E-01
  4    4    2      H    1   --   3.30969326E+01  9.46824764E-01  1.71270538E+00  9.42129647E-01
  5    5    3      O    8   --   5.98432057E+01  8.45615238E+00 -2.27629416E+00  6.38771388E+00
  6    6    4      O    8   --   6.08197946E+01  8.34664734E+00 -2.07774225E+00  6.35476563E+00
  7    7    3      O    8   --   5.98416837E+01  8.45854708E+00 -2.27643836E+00  6.38769785E+00
  8    8    4      O    8   --   6.08254363E+01  8.34713821E+00 -2.07759231E+00  6.35479006E+00
  9    9    5      O    8   --   6.81529664E+01  8.38919891E+00 -2.76100456E+00  6.38264590E+00
  10   10   6      O    8   --   6.53884190E+01  8.26189034E+00 -2.78315328E+00  6.28999340E+00
  11   11   5      O    8   --   6.81564274E+01  8.38610653E+00 -2.76034422E+00  6.38262096E+00
  12   12   6      O    8   --   6.53848765E+01  8.26041769E+00 -2.78285445E+00  6.28996660E+00
  13   13   7      K    19  --   1.83890682E+02  1.86430604E+01  1.74326302E+00  8.73398670E+00
  14   14   7      K    19  --   1.83872749E+02  1.86802797E+01  1.74337480E+00  8.73402643E+00
  15   15   8      Au   79  --   1.61701740E+02  8.00916652E+01 -1.53217551E-01  1.87657448E+01
  16   16   8      Au   79  --   1.61685245E+02  8.02772392E+01 -1.53289174E-01  1.87657295E+01
  17   17   9      Pb   82  --   2.07150715E+02  8.61347185E+01  2.43430215E+00  1.56229764E+01
  18   18   10     Pb   82  --   2.03063334E+02  7.68972880E+01  2.37480618E+00  1.55930178E+01
  19   19   9      Pb   82  --   2.07163529E+02  8.64854942E+01  2.43424147E+00  1.56229461E+01
  20   20   10     Pb   82  --   2.03066261E+02  7.68068398E+01  2.37457454E+00  1.55930202E+01
------------------------------------------------------------------------------------------------
  Sum                            2.16118561E+03  5.94678602E+02 -2.10632400E-10  1.72000000E+02
```

critic2 took 13.7 s, reading the grids included, with 16 threads (AMD EPYC).

| Element | Valence | Mean N | Hirshfeld charge (e) | Bader charge (e) |
| --- | --- | --- | --- | --- |
| K | 9 | 8.734 | +0.266 | +0.855 |
| H | 1 | 0.935 | +0.065 | +0.621 |
| Pb | 16 | 15.608 | +0.392 | +1.241 |
| Au | 19 | 18.766 | +0.234 | +0.282 |
| O | 6 | 6.354 | -0.354 | -1.215 |

The nominal charges are oxidation states that were assumed with the composition, and not calculated, so they need not be this structure's. Against them the mean Bader charges are K +0.86 for +1 (86%), H +0.62 for +1 (62%), Pb +1.24 for +2 (62%), Au +0.28 for +1 (28%) and O -1.21 for -2 (61%).

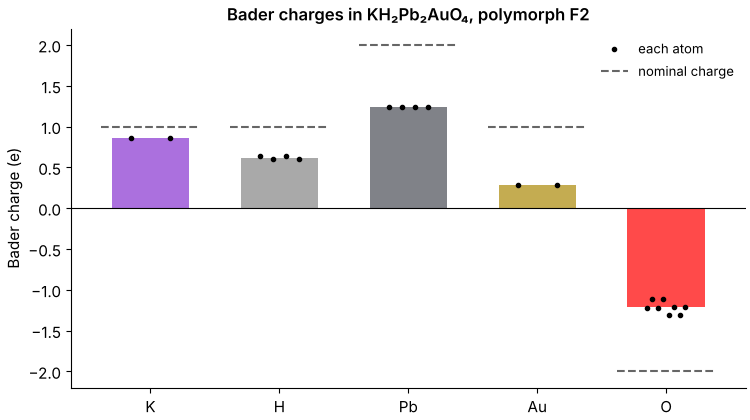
The Bader charge of each atom (dots) and each element's mean (bars), with the assumed nominal charges (dashed).

Neighbours are pairs with no third atom in the sphere that they span, and within 1.2 times either atom's nearest distance, with each distance scaled by the two covalent radii. A contact with under a fifth of the density of the densest one between the same elements is left out, as is one whose line dips twice. Along each pair's straight line the density of all electrons was interpolated, and its least value found. That lies close to the bond critical point of an unbent bond. It is low where closed shells touch, and higher where electrons are shared. Its place divides the distance into two radii.

| Pair | Distance (Å) | In the cell | Least density (e/Å³) | First radius (Å) | Second radius (Å) |
| --- | --- | --- | --- | --- | --- |
| H2–O3 | 0.980 | 2 | 2.364 | 0.20 | 0.78 |
| H1–O4 | 0.983 | 2 | 2.322 | 0.19 | 0.80 |
| Au–O4 | 2.020 | 2 | 0.840 | 1.07 | 0.95 |
| Au–O2 | 2.039 | 2 | 0.806 | 1.08 | 0.96 |
| Pb2–O2 | 2.244 | 1 | 0.532 | 1.19 | 1.05 |
| Pb2–O2 | 2.245 | 1 | 0.532 | 1.19 | 1.06 |
| Pb1–O3 | 2.252 | 2 | 0.522 | 1.19 | 1.06 |
| Pb2–O1 | 2.254 | 2 | 0.519 | 1.19 | 1.06 |
| Pb1–O1 | 2.263 | 2 | 0.511 | 1.20 | 1.06 |
| Pb2–O1 | 2.312 | 2 | 0.455 | 1.23 | 1.09 |
| Pb1–O2 | 2.341 | 2 | 0.427 | 1.24 | 1.10 |
| Pb1–Au | 3.203 | 2 | 0.167 | 1.60 | 1.60 |
| Pb1–Au | 3.259 | 1 | 0.139 | 1.63 | 1.63 |
| Pb1–Au | 3.260 | 1 | 0.139 | 1.63 | 1.63 |
| K–O3 | 2.676 | 2 | 0.137 | 1.36 | 1.31 |
| K–O3 | 2.709 | 1 | 0.128 | 1.38 | 1.33 |
| K–O3 | 2.710 | 1 | 0.128 | 1.38 | 1.33 |
| K–O3 | 2.721 | 2 | 0.108 | 1.39 | 1.33 |
| K–O1 | 3.032 | 1 | 0.063 | 1.52 | 1.52 |
| K–O1 | 3.033 | 1 | 0.063 | 1.52 | 1.52 |
| K–O4 | 3.039 | 1 | 0.063 | 1.52 | 1.52 |
| K–O4 | 3.040 | 1 | 0.063 | 1.52 | 1.52 |
| K–O2 | 3.084 | 1 | 0.052 | 1.54 | 1.54 |
| K–O2 | 3.085 | 1 | 0.052 | 1.54 | 1.54 |
| K–H2 | 2.623 | 1 | 0.089 | 1.47 | 1.15 |
| K–H2 | 2.624 | 1 | 0.089 | 1.47 | 1.15 |
| K–H2 | 2.705 | 2 | 0.091 | 1.46 | 1.24 |
| K–Pb2 | 3.565 | 2 | 0.043 | 1.64 | 1.93 |
| K–Pb2 | 3.659 | 1 | 0.038 | 1.65 | 2.01 |
| K–Pb2 | 3.660 | 1 | 0.038 | 1.65 | 2.01 |

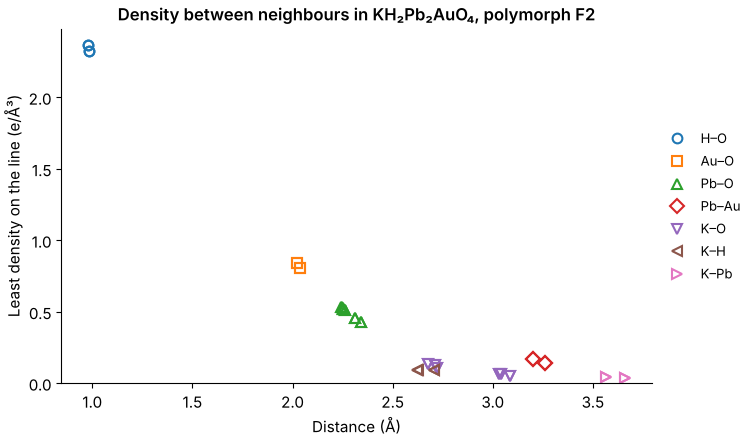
The least electron density on the straight line between each pair of neighbours, against their distance.

This is the density in e/Å³ along the densest contact of each pair of elements, against the share of the way from the first atom to the second.

| Share | H–O, 0.98 Å | Au–O, 2.02 Å | Pb–O, 2.24 Å | Pb–Au, 3.20 Å | K–O, 2.68 Å | K–H, 2.71 Å | K–Pb, 3.57 Å |
| --- | --- | --- | --- | --- | --- | --- | --- |
| 0.15 | 2.39 | 78.4 | 46.3 | 15.6 | 4.91 | 4.84 | 3.51 |
| 0.20 | 2.36 | 23.8 | 19 | 5.7 | 3.47 | 3.43 | 1.8 |
| 0.25 | 2.4 | 11.9 | 9.57 | 2.13 | 2.15 | 2.1 | 0.76 |
| 0.30 | 2.51 | 6.29 | 4.59 | 0.921 | 1.16 | 1.12 | 0.301 |
| 0.35 | 2.69 | 3.29 | 2.24 | 0.467 | 0.591 | 0.564 | 0.122 |
| 0.40 | 2.93 | 1.81 | 1.18 | 0.272 | 0.304 | 0.283 | 0.059 |
| 0.45 | 3.25 | 1.13 | 0.724 | 0.188 | 0.176 | 0.153 | 0.043 |
| 0.50 | 3.66 | 0.875 | 0.553 | 0.167 | 0.138 | 0.102 | 0.0502 |
| 0.55 | 4.16 | 0.853 | 0.543 | 0.197 | 0.16 | 0.0919 | 0.0783 |
| 0.60 | 4.74 | 1.01 | 0.66 | 0.292 | 0.242 | 0.109 | 0.138 |
| 0.65 | 5.39 | 1.37 | 0.94 | 0.511 | 0.41 | 0.151 | 0.263 |
| 0.70 | 6.17 | 1.97 | 1.47 | 1.02 | 0.742 | 0.224 | 0.542 |
| 0.75 | 7.59 | 2.93 | 2.35 | 2.28 | 1.4 | 0.334 | 1.27 |
| 0.80 | 12.6 | 4.31 | 3.78 | 5.56 | 2.62 | 0.505 | 3.58 |
| 0.85 | 32.3 | 6.07 | 5.75 | 13.9 | 4.69 | 0.78 | 11.2 |

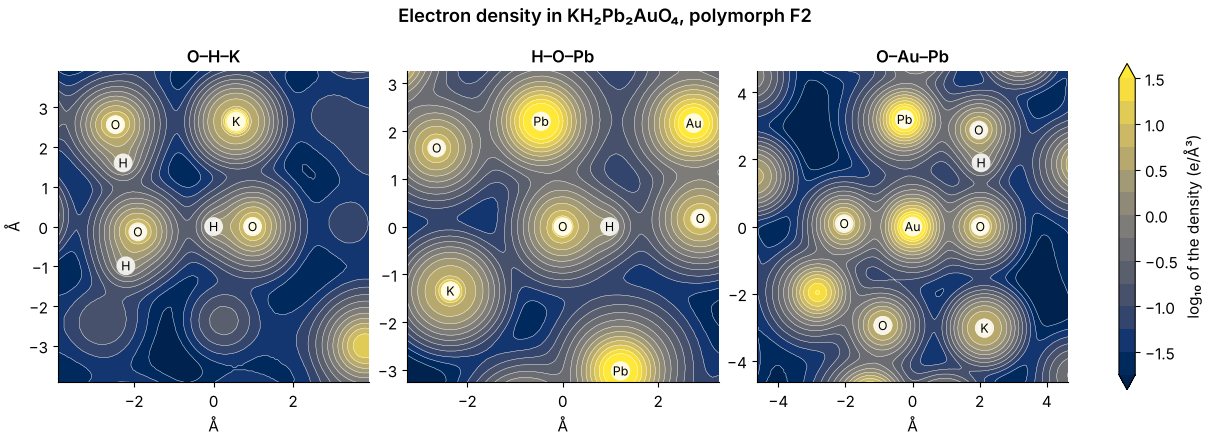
The density of all electrons in planes through O–H–K, H–O–Pb and O–Au–Pb, with contours a quarter of a decade apart. Atoms within 0.35 Å of a plane are labelled.

The electron localisation function, ELF, is near 1 where electrons pair, 0.5 in a uniform gas, and near 0 between closed shells. It was found from the smooth valence orbitals on a grid of 32×50×50 points, so it is only qualitative near a nucleus, and means nothing inside the cores. These are its values along the same lines.

| Share | H–O | Au–O | Pb–O | Pb–Au | K–O | K–H | K–Pb |
| --- | --- | --- | --- | --- | --- | --- | --- |
| 0.25 | 0.96 | 0.59 | 0.15 | 0.35 | 0.87 | 0.87 | 0.83 |
| 0.30 | 0.94 | 0.52 | 0.17 | 0.49 | 0.84 | 0.84 | 0.65 |
| 0.35 | 0.93 | 0.40 | 0.25 | 0.46 | 0.70 | 0.74 | 0.23 |
| 0.40 | 0.90 | 0.28 | 0.32 | 0.35 | 0.37 | 0.42 | 0.03 |
| 0.45 | 0.87 | 0.19 | 0.29 | 0.22 | 0.08 | 0.12 | 0.02 |
| 0.50 | 0.83 | 0.19 | 0.23 | 0.16 | 0.04 | 0.04 | 0.05 |
| 0.55 | 0.78 | 0.34 | 0.28 | 0.21 | 0.11 | 0.04 | 0.20 |
| 0.60 | 0.70 | 0.57 | 0.50 | 0.31 | 0.38 | 0.11 | 0.36 |
| 0.65 | 0.62 | 0.77 | 0.71 | 0.38 | 0.68 | 0.26 | 0.43 |
| 0.70 | 0.52 | 0.83 | 0.82 | 0.43 | 0.81 | 0.45 | 0.48 |
| 0.75 | 0.42 | 0.81 | 0.84 | 0.51 | 0.85 | 0.60 | 0.42 |

| Pair | Mean ELF where the density is least |
| --- | --- |
| H–O | 0.97 |
| Au–O | 0.26 |
| Pb–O | 0.23 |
| Pb–Au | 0.14 |
| K–O | 0.03 |
| K–H | 0.03 |
| K–Pb | 0.02 |

Its maxima above 0.6 that lie over 0.45 Å from every nucleus mark bonding pairs, lone pairs, or the closed outer shell of an anion or a cation. One this close to a heavy atom can lie inside its core. In a void with almost no density the function is unreliable. Those over 0.5 Å beyond the nearest atom's covalent radius aren't listed. This is the highest beside each site.

| Nearest site | ELF | Fractional position | Distance (Å) | Next nearest | Its distance (Å) |
| --- | --- | --- | --- | --- | --- |
| O4 | 0.89 | 0.938 0.800 0.080 | 0.57 | H1 | 1.30 |
| O3 | 0.89 | 0.062 0.820 0.380 | 0.61 | H2 | 1.37 |
| K | 0.88 | 0.969 0.680 0.640 | 0.71 | O3 | 2.37 |
| O2 | 0.88 | 0.438 0.120 0.240 | 0.64 | Au | 2.28 |
| O1 | 0.87 | 0.969 0.080 0.540 | 0.62 | Pb2 | 2.51 |
| Au | 0.65 | 0.000 0.020 0.860 | 0.50 | O4 | 1.71 |
| Pb1 | 0.60 | 0.000 0.320 0.040 | 1.43 | O2 | 2.53 |

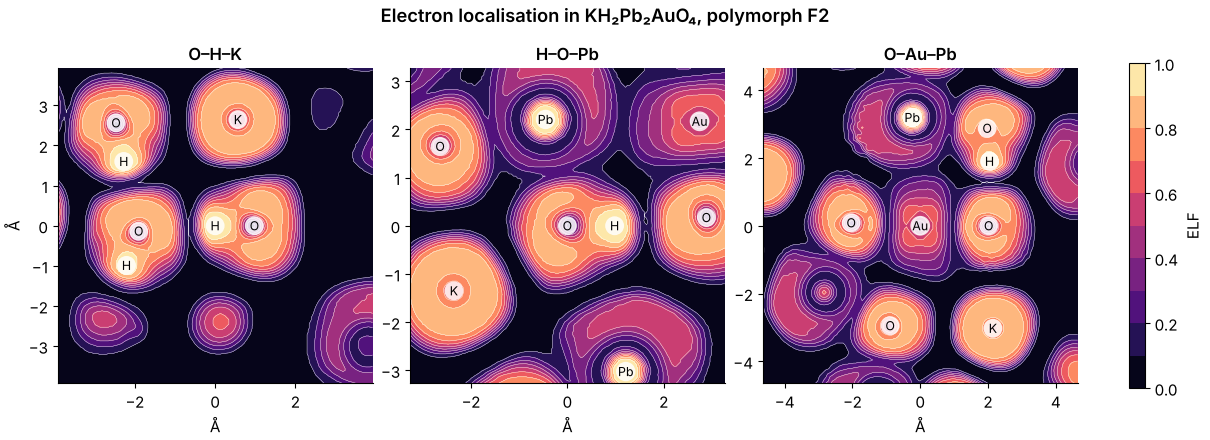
The electron localisation function of the valence electrons in planes through O–H–K, H–O–Pb and O–Au–Pb. Atoms within 0.35 Å of a plane are labelled, and values inside their cores mean nothing. Any specks or ragged edges where the density is low are numerical noise.

VASP averages an electron's electrostatic energy in the smooth density over a small sphere round each nucleus. Between atoms of one element, a lower energy tends to bind the core electrons more tightly. It isn't a core level, which also feels exchange and correlation, and the true shape of the atom's own shells inside its sphere. So calculated core levels can split by more or less. These are VASP's values in eV, with the atoms in order of atomic number.

```
 average (electrostatic) potential at core
       1 -36.1601       2 -36.2253       3 -36.1608       4 -36.2262       5-120.5950
       6-121.0013       7-120.5952       8-121.0009       9-120.9470      10-121.5198
      11-120.9478      12-121.5198      13 -83.0297      14 -83.0284      15 -96.4621
      16 -96.4625      17 -57.8461      18 -57.8735      19 -57.8464      20 -57.8740
```

| Site | Energy at the core (eV) | Below the element's mean (eV) | Madelung potential of the Bader charges (V) | Of the nominal charges (V) |
| --- | --- | --- | --- | --- |
| K | -83.029 | 0.00 | -7.71 | -10.57 |
| H1 | -36.160 | -0.03 | -14.57 | -23.11 |
| H2 | -36.226 | +0.03 | -14.45 | -23.29 |
| Pb1 | -57.846 | -0.01 | -11.51 | -18.12 |
| Pb2 | -57.874 | +0.01 | -12.76 | -20.92 |
| Au | -96.462 | 0.00 | -3.90 | -9.66 |
| O1 | -120.595 | -0.42 | +10.63 | +17.28 |
| O2 | -121.001 | -0.01 | +10.08 | +18.50 |
| O3 | -120.947 | -0.07 | +15.44 | +22.96 |
| O4 | -121.520 | +0.50 | +15.98 | +26.92 |

The Madelung potentials are Ewald sums over point charges at the other nuclei. A higher one binds electrons more tightly, but it leaves out the atom's own charge and the shapes of its neighbours, so it need not follow small shifts. Their energy, E = ½ Σ qV, is -5.98 eV per atom with the Bader charges and -15.80 with the nominal ones.

## Thermal expansion and heat capacity of polymorph F2

The phonons here are calculated in the learned interatomic potential that was used for the structure search.

A harmonic crystal doesn't expand. A real one does because its frequencies change with strain, so that straining it can lower the phonons' free energy at the cost of some elastic energy. Two routes are taken. The first expands to first order about the static structure, which gives every direction. The second finds the least of the free energy over several volumes, which also gives the bulk modulus against temperature, but it keeps the static shape of the cell at each volume. Neither includes the change of frequency that the phonons' own amplitudes bring.

Polymorph F2's values are those of ordering F2-1 (P2_1, 20 atoms) alone. It stands for 100% of the weight at 300 K, which is its own and that of any other orderings that weren't calculated and are assigned to it. It is periodic, so disorder among the sites isn't included.

### Polymorph F2

The ordering (P2_1, 20 atoms) was taken from DFT and relaxed again in the learned potential, since phonons need a structure at rest in the forces that are used. Its volume went from 16.013 to 16.071 Å³ per atom, a change of 0.4%, and the furthest that an atom moved within the cell was 0.050 Å. The conventional cell is then a = 8.235, b = 5.139 and c = 8.393 Å, with α = 90.0°, β = 115.2° and γ = 90.0°.

The force constants come from moving each of the 20 atoms of the primitive cell by ±0.02 Å along three axes, in a supercell of 2560 atoms whose shortest repeat is 36.9 Å. On a mesh of 12×8×8 wave vectors, which avoids Γ, the frequencies reach 106.29 THz and average 15.90 THz. As interpolated, the lowest is imaginary, at 0.10i THz, and the 0.00% of the modes that are imaginary or under 0.1 THz are left out of every sum.

The softest interpolated modes were calculated again in supercells that hold their wave vectors, which are given in the conventional cell's reciprocal axes.

| q | Atoms in the supercell | Lowest mode as interpolated (THz) | Calculated directly (THz) |
| --- | --- | --- | --- |
| (2/31, −1/31, 2/31) | 620 | 0.10i | 0.16 |

The mesh's modes are spread as follows, per atom of the crystal. Each mode is divided among the elements by their shares of its kinetic energy.

| Frequency (THz) | All | H | O | K | Au | Pb |
| --- | --- | --- | --- | --- | --- | --- |
| 0.00 to 3.54 | 1.0941 | 0.0025 | 0.0910 | 0.1991 | 0.2629 | 0.5386 |
| 3.54 to 7.09 | 0.3361 | 0.0089 | 0.1922 | 0.0843 | 0.0211 | 0.0295 |
| 7.09 to 10.63 | 0.3948 | 0.0083 | 0.3522 | 0.0157 | 0.0029 | 0.0157 |
| 10.63 to 14.17 | 0.3749 | 0.0029 | 0.3550 | 0.0004 | 0.0016 | 0.0149 |
| 14.17 to 17.72 | 0.2000 | 0.0036 | 0.1838 | 0.0001 | 0.0113 | 0.0011 |
| 21.26 to 24.80 | 0.1000 | 0.0983 | 0.0016 | 0.0001 | 0.0000 | 0.0000 |
| 24.80 to 28.35 | 0.0333 | 0.0325 | 0.0008 | 0.0001 | 0.0000 | 0.0000 |
| 28.35 to 31.89 | 0.1667 | 0.1611 | 0.0054 | 0.0001 | 0.0000 | 0.0001 |
| 31.89 to 35.43 | 0.1000 | 0.0942 | 0.0058 | 0.0000 | 0.0001 | 0.0000 |
| 102.76 to 106.30 | 0.2000 | 0.1878 | 0.0122 | 0.0000 | 0.0000 | 0.0000 |

#### Heat capacity and entropy

With x = hν/kT, a mode adds k·x²eˣ/(eˣ − 1)² to the heat capacity, k[x/(eˣ − 1) − ln(1 − e⁻ˣ)] to the entropy, and hν/2 + kT ln(1 − e⁻ˣ) to the free energy. These are averaged over the mesh, and given per atom. The mean square frequency is 896.33 THz², which corresponds to a Debye temperature of (h/k)·√(5⟨ν²⟩/3) = 1855 K.

| T (K) | Free energy (meV) | Energy (meV) | Entropy (k) | Cv (k) | Cv (J/(g K)) |
| --- | --- | --- | --- | --- | --- |
| 0 | 98.63 | 98.63 | 0.0000 | 0.0000 | 0.0000 |
| 30 | 98.38 | 99.13 | 0.2886 | 0.5062 | 0.0587 |
| 40 | 98.06 | 99.65 | 0.4613 | 0.6973 | 0.0809 |
| 50 | 97.59 | 100.32 | 0.6341 | 0.8518 | 0.0989 |
| 75 | 95.78 | 102.48 | 1.0377 | 1.1419 | 0.1325 |
| 100 | 93.15 | 105.19 | 1.3976 | 1.3630 | 0.1582 |
| 125 | 89.78 | 108.33 | 1.7219 | 1.5438 | 0.1792 |
| 150 | 85.75 | 111.82 | 2.0170 | 1.6936 | 0.1965 |
| 200 | 75.91 | 119.64 | 2.5376 | 1.9240 | 0.2233 |
| 250 | 63.99 | 128.31 | 2.9859 | 2.0924 | 0.2428 |
| 300 | 50.26 | 137.62 | 3.3793 | 2.2206 | 0.2577 |
| 350 | 34.93 | 147.41 | 3.7294 | 2.3204 | 0.2693 |
| 400 | 18.17 | 157.58 | 4.0446 | 2.3990 | 0.2784 |
| 450 | 0.12 | 168.06 | 4.3309 | 2.4616 | 0.2857 |
| 500 | −19.12 | 178.78 | 4.5929 | 2.5122 | 0.2915 |
| 600 | −60.75 | 200.77 | 5.0581 | 2.5879 | 0.3003 |
| 700 | −106.11 | 223.32 | 5.4613 | 2.6421 | 0.3066 |
| 800 | −154.74 | 246.27 | 5.8169 | 2.6838 | 0.3114 |
| 900 | −206.26 | 269.55 | 6.1350 | 2.7177 | 0.3154 |
| 1000 | −260.39 | 293.10 | 6.4229 | 2.7464 | 0.3187 |

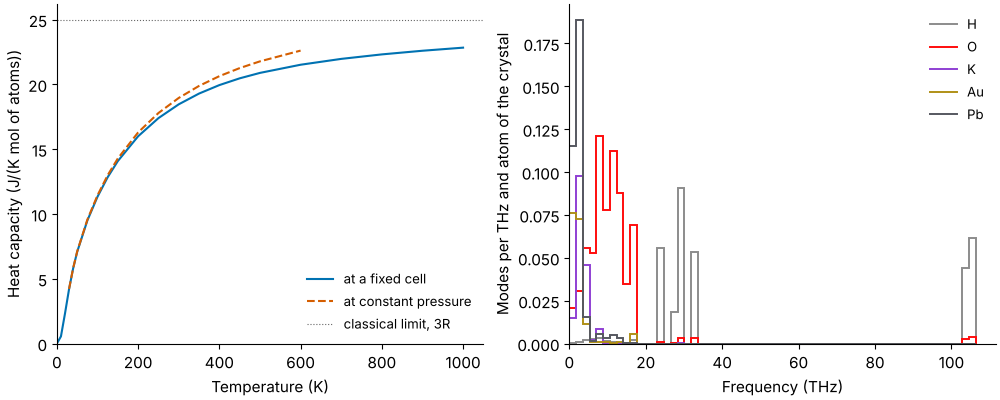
The lattice's heat capacity in F2 (left), and the density of the phonons from which it comes, divided among the elements by their shares of each mode's kinetic energy (right). The curve at constant pressure ends before the strain from warming passes 1.7% in the mean or 3% in one direction.

#### Stiffness

The cell was strained by ±0.6% in each of the six Voigt directions, with shears as engineering strains, and its atoms were relaxed each time. x, y and z are the Cartesian axes in which the conventional cell's unit vectors are a = (0.000, 1.000, 0.000), b = (1.000, 0.000, 0.000), c = (0.000, −0.426, −0.905). Stresses are in GPa, and positive in tension.

| Strain | xx | yy | zz | yz | xz | xy | Energy (meV/atom) | Largest shift (Å) |
| --- | --- | --- | --- | --- | --- | --- | --- | --- |
| +xx | 0.274 | 0.171 | 0.079 | −0.021 | 0.000 | 0.000 | 0.083 | 0.012 |
| −xx | −0.284 | −0.185 | −0.085 | 0.023 | 0.000 | 0.000 | 0.085 | 0.014 |
| +yy | 0.174 | 0.232 | 0.079 | 0.017 | 0.000 | 0.000 | 0.071 | 0.017 |
| −yy | −0.182 | −0.252 | −0.085 | −0.015 | 0.000 | 0.000 | 0.075 | 0.017 |
| +zz | 0.080 | 0.079 | 0.248 | 0.049 | 0.000 | 0.000 | 0.075 | 0.011 |
| −zz | −0.085 | −0.083 | −0.259 | −0.055 | 0.000 | 0.000 | 0.078 | 0.013 |
| +yz | −0.022 | 0.016 | 0.050 | 0.076 | 0.000 | 0.000 | 0.023 | 0.015 |
| −yz | 0.021 | −0.017 | −0.054 | −0.078 | 0.000 | 0.000 | 0.023 | 0.015 |
| +xz | 0.000 | −0.001 | 0.000 | 0.000 | 0.031 | −0.027 | 0.009 | 0.010 |
| −xz | 0.001 | −0.001 | −0.001 | 0.000 | −0.031 | 0.027 | 0.009 | 0.010 |
| +xy | −0.001 | −0.001 | −0.001 | 0.001 | −0.027 | 0.110 | 0.033 | 0.006 |
| −xy | −0.001 | −0.001 | 0.000 | 0.001 | 0.027 | −0.110 | 0.033 | 0.006 |

Each column of the stiffness is the difference between two such stresses over 0.012. So C₁₁ = (0.274 − (−0.284))/0.012 = 46.5 GPa. Making the matrix symmetric and giving it the relaxed structure's symmetry changes no entry by more than 0.1 GPa.

| C (GPa) | xx | yy | zz | yz | xz | xy |
| --- | --- | --- | --- | --- | --- | --- |
| xx | 46.5 | 29.6 | 13.7 | −3.6 | 0.0 | 0.0 |
| yy | 29.6 | 40.4 | 13.6 | 2.7 | 0.0 | 0.0 |
| zz | 13.7 | 13.6 | 42.2 | 8.7 | 0.0 | 0.0 |
| yz | −3.6 | 2.7 | 8.7 | 12.8 | 0.0 | 0.0 |
| xz | 0.0 | 0.0 | 0.0 | 0.0 | 5.1 | −4.6 |
| xy | 0.0 | 0.0 | 0.0 | 0.0 | −4.6 | 18.4 |

Its least eigenvalue is 3.7 GPa, so it resists every strain. Its inverse is the compliance S, and one over the sum of S's upper left nine entries is the static bulk modulus under even pressure, 24.7 GPa.

#### Grüneisen parameters

The force constants were calculated again in each of the twelve strained cells. A mode with eigenvector e and angular frequency ω then has γᵢ = −⟨e|∂D/∂εᵢ|e⟩/(2ω²) = −∂ln ω/∂εᵢ, where D is the dynamical matrix, and its volume parameter is the mean of γ along x, y and z. The optical modes at Γ are these. Each tensor is given the relaxed structure's symmetry, since a supercell can have less. Modes within 0.005 THz share their mean. No separate long-range electric term is added to the phonons, so the splitting of longitudinal from transverse optical modes is missing at Γ and rough near it.

| Mode | THz | Mostly | γ xx | γ yy | γ zz | γ volume |
| --- | --- | --- | --- | --- | --- | --- |
| 4 | 1.17 | Pb 48% | 1.01 | 2.27 | 0.76 | 1.35 |
| 5 | 1.31 | Pb 42% | −0.07 | 3.41 | 0.57 | 1.30 |
| 6 | 1.38 | Pb 52% | 1.52 | 0.40 | 0.43 | 0.79 |
| 7 | 1.58 | Au 61% | 1.97 | −0.03 | 1.32 | 1.08 |
| 8 | 1.63 | Au 49% | 1.19 | 1.74 | 1.66 | 1.53 |
| 9 | 1.76 | Pb 36% | 3.05 | 3.89 | 1.01 | 2.65 |
| 10 | 1.87 | Pb 54% | 0.51 | 2.18 | 2.01 | 1.56 |
| 11 | 2.15 | Pb 41% | 0.87 | 2.80 | 1.66 | 1.77 |
| 12 | 2.18 | Pb 63% | 0.74 | 0.72 | 1.34 | 0.93 |
| 13 | 2.37 | Pb 72% | −0.28 | 0.31 | −0.45 | −0.14 |
| 14 | 2.42 | Pb 48% | 0.92 | 1.24 | 0.42 | 0.86 |
| 15 | 2.57 | Pb 55% | 1.14 | 1.20 | 0.74 | 1.03 |
| 16 | 2.71 | K 46% | −0.54 | 1.46 | 4.50 | 1.81 |
| 17 | 2.77 | K 54% | 1.88 | 2.56 | 0.76 | 1.73 |
| 18 | 2.85 | Pb 58% | −0.44 | 1.06 | 0.26 | 0.29 |
| 19 | 2.94 | K 46% | 0.84 | 1.99 | 0.64 | 1.16 |
| 20 | 3.08 | K 61% | 1.71 | 2.34 | 0.01 | 1.35 |
| 21 | 3.31 | Pb 61% | 1.19 | 0.65 | 0.45 | 0.76 |
| 22 | 3.38 | Pb 78% | 0.88 | −0.06 | 1.04 | 0.62 |
| 23 | 3.68 | K 74% | 0.29 | 0.71 | 3.27 | 1.42 |
| 24 | 3.82 | K 57% | 0.38 | 1.22 | 0.23 | 0.61 |
| 25 | 4.32 | O 59% | −0.77 | 0.76 | −0.05 | −0.02 |
| 26 | 4.77 | O 74% | 1.52 | 0.47 | 1.35 | 1.11 |
| 27 | 4.78 | O 73% | 0.31 | 0.83 | 2.58 | 1.24 |
| 28 | 6.79 | O 88% | −0.23 | 0.29 | 0.75 | 0.27 |
| 29 | 6.91 | O 91% | 0.05 | 0.44 | 1.47 | 0.65 |
| 30 | 7.26 | O 89% | −0.43 | 0.13 | 1.19 | 0.30 |
| 31 | 7.49 | O 87% | 0.51 | 0.60 | 0.87 | 0.66 |
| 32 | 7.52 | O 73% | 4.08 | 3.21 | 0.71 | 2.67 |
| 33 | 7.65 | O 80% | 3.25 | 2.59 | 1.13 | 2.32 |
| 34 | 9.09 | O 95% | 1.34 | 0.75 | 0.42 | 0.83 |
| 35 | 9.16 | O 95% | 0.56 | 0.27 | 0.04 | 0.29 |
| 36 | 9.94 | O 91% | 1.93 | 1.42 | 0.98 | 1.44 |
| 37 | 10.45 | O 96% | 0.01 | 0.08 | 0.10 | 0.06 |
| 38 | 10.74 | O 91% | 0.43 | 0.19 | −0.10 | 0.17 |
| 39 | 11.00 | O 95% | 0.59 | −0.27 | 0.04 | 0.12 |
| 40 | 11.41 | O 98% | 0.06 | −0.09 | 0.45 | 0.14 |
| 41 | 11.68 | O 94% | 0.40 | 0.42 | 0.14 | 0.32 |
| 42 | 11.99 | O 94% | −0.43 | 0.12 | −0.08 | −0.13 |
| 43 | 13.11 | O 95% | −0.28 | −0.05 | 0.06 | −0.09 |
| 44 | 13.26 | O 95% | −0.08 | 0.00 | −0.18 | −0.09 |
| 45 | 15.77 | O 96% | 0.19 | −0.13 | −0.45 | −0.13 |
| 46 | 15.98 | O 95% | 0.15 | −0.23 | −0.43 | −0.17 |
| 47 | 16.22 | O 88% | 0.25 | 0.23 | 0.01 | 0.17 |
| 48 | 16.60 | O 89% | 0.32 | 0.15 | 0.01 | 0.16 |
| 49 | 24.29 | H 97% | 2.34 | −0.61 | −0.37 | 0.45 |
| 50 | 24.57 | H 99% | 1.15 | 0.33 | 0.69 | 0.72 |
| 51 | 27.83 | H 98% | 1.35 | 0.27 | 0.05 | 0.56 |
| 52 | 28.71 | H 97% | 0.80 | 0.65 | 0.38 | 0.61 |
| 53 | 29.57 | H 96% | 0.65 | 0.98 | −0.12 | 0.50 |
| 54 | 29.60 | H 96% | 0.64 | 0.96 | −0.08 | 0.51 |
| 55 | 32.17 | H 96% | 1.04 | 0.33 | −0.23 | 0.38 |
| 56 | 32.78 | H 93% | 0.75 | 0.12 | 0.05 | 0.30 |
| 57 | 103.58 | H 94% | −0.68 | −0.14 | −0.06 | −0.29 |
| 58 | 104.48 | H 94% | −0.33 | −0.20 | 0.06 | −0.16 |
| 59 | 105.15 | H 94% | −0.19 | −0.21 | 0.11 | −0.10 |
| 60 | 106.18 | H 94% | −0.35 | −0.08 | 0.04 | −0.13 |

Over the whole mesh, with the branches numbered by frequency at each wave vector:

| Branch | Range (THz) | Mean γ | Its standard deviation | Heat capacity at 300 K (k) | Mostly |
| --- | --- | --- | --- | --- | --- |
| 1 | 0.10i to 1.01 | 1.97 | 0.98 | 0.996 | Pb 57% |
| 2 | 0.17 to 1.05 | 1.95 | 0.63 | 0.998 | Pb 57% |
| 3 | 0.31 to 1.25 | 1.74 | 0.46 | 0.998 | Pb 55% |
| 4 | 0.90 to 1.30 | 1.66 | 0.43 | 0.997 | Pb 59% |
| 5 | 1.02 to 1.40 | 1.71 | 0.35 | 0.997 | Pb 51% |
| 6 | 1.33 to 1.60 | 1.65 | 0.33 | 0.996 | Pb 44% |
| 7 | 1.44 to 1.69 | 1.61 | 0.25 | 0.995 | Pb 41% |
| 8 | 1.51 to 1.81 | 1.54 | 0.26 | 0.994 | Pb 41% |
| 9 | 1.71 to 1.92 | 1.39 | 0.29 | 0.993 | Pb 50% |
| 10 | 1.77 to 2.04 | 1.34 | 0.28 | 0.992 | Pb 53% |
| 11 | 1.97 to 2.15 | 1.25 | 0.24 | 0.991 | Pb 52% |
| 12 | 2.06 to 2.26 | 1.16 | 0.28 | 0.990 | Pb 50% |
| 13 | 2.21 to 2.43 | 0.97 | 0.24 | 0.989 | Pb 49% |
| 14 | 2.33 to 2.52 | 1.05 | 0.21 | 0.988 | Pb 44% |
| 15 | 2.45 to 2.75 | 0.95 | 0.23 | 0.986 | Pb 41% |
| 16 | 2.55 to 2.81 | 1.32 | 0.35 | 0.985 | K 55% |
| 17 | 2.66 to 2.97 | 1.22 | 0.46 | 0.983 | K 43% |
| 18 | 2.88 to 3.10 | 1.03 | 0.41 | 0.981 | Pb 44% |
| 19 | 2.98 to 3.25 | 1.04 | 0.37 | 0.979 | Pb 50% |
| 20 | 3.06 to 3.32 | 1.08 | 0.25 | 0.978 | Pb 50% |
| 21 | 3.24 to 3.51 | 0.87 | 0.18 | 0.976 | Pb 65% |
| 22 | 3.38 to 3.60 | 0.92 | 0.19 | 0.975 | Pb 60% |
| 23 | 3.61 to 4.60 | 1.37 | 0.43 | 0.966 | K 48% |
| 24 | 3.79 to 4.66 | 0.97 | 0.21 | 0.962 | K 44% |
| 25 | 4.31 to 5.05 | 0.91 | 0.85 | 0.956 | O 50% |
| 26 | 4.74 to 5.18 | 1.49 | 0.42 | 0.950 | O 48% |
| 27 | 4.79 to 6.71 | 1.12 | 0.22 | 0.935 | O 82% |
| 28 | 6.59 to 7.07 | 1.30 | 0.50 | 0.905 | O 89% |
| 29 | 6.93 to 7.27 | 1.48 | 0.29 | 0.900 | O 90% |
| 30 | 7.20 to 7.54 | 1.85 | 0.61 | 0.891 | O 85% |
| 31 | 7.37 to 7.65 | 1.91 | 0.49 | 0.887 | O 85% |
| 32 | 7.53 to 8.47 | 1.44 | 0.61 | 0.875 | O 87% |
| 33 | 7.62 to 8.86 | 0.65 | 0.63 | 0.863 | O 88% |
| 34 | 8.70 to 9.17 | 0.65 | 0.15 | 0.848 | O 92% |
| 35 | 9.06 to 9.51 | 0.41 | 0.09 | 0.836 | O 93% |
| 36 | 9.29 to 9.97 | 1.05 | 0.35 | 0.825 | O 91% |
| 37 | 10.38 to 10.80 | 0.13 | 0.05 | 0.791 | O 94% |
| 38 | 10.72 to 11.14 | 0.15 | 0.04 | 0.781 | O 94% |
| 39 | 11.03 to 11.39 | 0.21 | 0.05 | 0.767 | O 95% |
| 40 | 11.30 to 11.66 | 0.26 | 0.06 | 0.762 | O 95% |
| 41 | 11.67 to 12.76 | 0.03 | 0.16 | 0.736 | O 95% |
| 42 | 12.04 to 13.13 | −0.02 | 0.11 | 0.712 | O 95% |
| 43 | 13.05 to 13.77 | −0.12 | 0.03 | 0.691 | O 96% |
| 44 | 13.27 to 13.80 | −0.11 | 0.03 | 0.686 | O 95% |
| 45 | 15.67 to 15.86 | −0.15 | 0.01 | 0.604 | O 97% |
| 46 | 15.82 to 16.44 | −0.09 | 0.07 | 0.593 | O 95% |
| 47 | 16.23 to 16.58 | 0.14 | 0.03 | 0.580 | O 88% |
| 48 | 16.38 to 17.19 | 0.13 | 0.03 | 0.571 | O 88% |
| 49 | 24.30 to 24.60 | 0.52 | 0.05 | 0.319 | H 97% |
| 50 | 24.56 to 24.67 | 0.66 | 0.03 | 0.314 | H 99% |
| 51 | 27.84 to 28.65 | 0.56 | 0.02 | 0.228 | H 97% |
| 52 | 28.70 to 28.83 | 0.59 | 0.02 | 0.217 | H 97% |
| 53 | 29.54 to 29.64 | 0.51 | 0.01 | 0.201 | H 96% |
| 54 | 29.59 to 29.83 | 0.50 | 0.02 | 0.199 | H 96% |
| 55 | 32.16 to 32.32 | 0.34 | 0.02 | 0.155 | H 95% |
| 56 | 32.39 to 32.92 | 0.30 | 0.02 | 0.149 | H 93% |
| 57 | 103.58 to 104.29 | −0.25 | 0.03 | 0.000 | H 94% |
| 58 | 104.34 to 104.69 | −0.17 | 0.01 | 0.000 | H 94% |
| 59 | 105.15 to 105.60 | −0.11 | 0.01 | 0.000 | H 94% |
| 60 | 105.70 to 106.29 | −0.13 | 0.00 | 0.000 | H 94% |

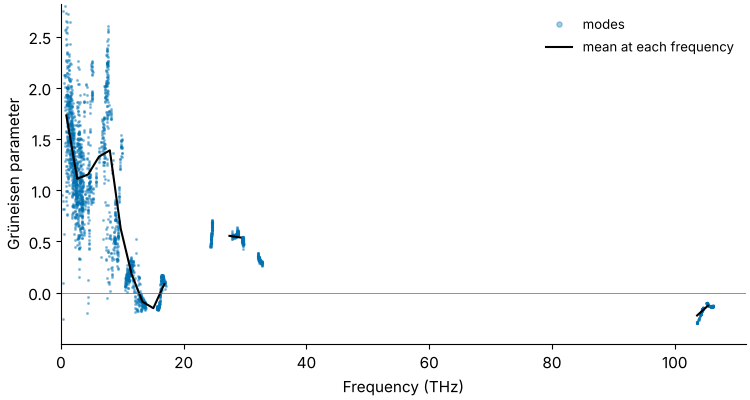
The volume Grüneisen parameters of 2,500 modes of F2 picked at random from the mesh, of which 11 lie outside the plot. A positive one softens as the crystal swells. Modes with a negative one hold 8.5% of the heat capacity at 300 K.

#### Expansion to first order

Warming at a fixed cell builds up a thermal pressure, positive in compression, whose slope with temperature is Σ c·γᵢ/V over the modes, where c is a mode's heat capacity. Letting the cell yield turns that into α = S·Σ c·γ/V. At 300 K, Cv = 2.2206 k per atom and V = 16.071 Å³ per atom, so Cv/V = 1.9077 MPa/K.

| Direction | γ, weighted by heat capacity | Thermal pressure's slope (MPa/K) | α (10⁻⁶/K) |
| --- | --- | --- | --- |
| xx | 0.954 | 1.819 | 10.13 |
| yy | 1.219 | 2.325 | 42.14 |
| zz | 0.904 | 1.724 | 16.62 |
| yz | 0.356 | 0.679 | 35.72 |
| xz | 0.000 | 0.000 | 0.01 |
| xy | 0.000 | 0.000 | 0.03 |

The first three add up to a volume coefficient of 68.9×10⁻⁶/K, and the shears are engineering strains. The tensor's principal values are 7.4, 10.1, 51.3×10⁻⁶/K. Zero-point motion alone swells the static cell by 0.71% in volume. The heat capacity at constant pressure adds T·V·α·C·α, which is 0.0591 k per atom at 300 K.

| T (K) | γ = αBV/Cv | α along a (10⁻⁶/K) | along b | along c | α volume | Volume over the static one (%) | Cp (J/(K mol of atoms)) |
| --- | --- | --- | --- | --- | --- | --- | --- |
| 30 | 1.408 | 27.65 | −10.16 | 13.34 | 24.84 | 0.739 | 4.217 |
| 40 | 1.318 | 32.79 | −10.08 | 17.80 | 32.03 | 0.768 | 5.815 |
| 50 | 1.268 | 36.13 | −9.40 | 21.19 | 37.63 | 0.803 | 7.111 |
| 75 | 1.198 | 40.54 | −6.60 | 26.65 | 47.66 | 0.910 | 9.559 |
| 100 | 1.143 | 42.39 | −3.49 | 29.75 | 54.27 | 1.038 | 11.440 |
| 125 | 1.091 | 43.19 | −0.79 | 31.67 | 58.67 | 1.180 | 12.990 |
| 150 | 1.045 | 43.47 | 1.44 | 32.89 | 61.66 | 1.330 | 14.282 |
| 200 | 0.974 | 43.32 | 4.95 | 34.21 | 65.30 | 1.649 | 16.294 |
| 250 | 0.925 | 42.77 | 7.77 | 34.77 | 67.45 | 1.981 | 17.791 |
| 300 | 0.890 | 42.14 | 10.13 | 35.00 | 68.89 | 2.322 | 18.955 |
| 350 | 0.865 | 41.54 | 12.10 | 35.08 | 69.94 | 2.669 | 19.883 |
| 400 | 0.846 | 41.03 | 13.72 | 35.09 | 70.73 | 3.021 | 20.636 |
| 450 | 0.832 | 40.60 | 15.05 | 35.08 | 71.35 | 3.376 | 21.257 |
| 500 | 0.821 | 40.24 | 16.13 | 35.05 | 71.84 | 3.734 | 21.778 |
| 600 | 0.804 | 39.71 | 17.73 | 34.99 | 72.54 | 4.456 | 22.608 |

Under 30 K the mesh is too coarse for the few modes that count. By 700 K the strain from warming has passed 1.7% in the mean or 3% in one direction, and a theory of first order gives no value.

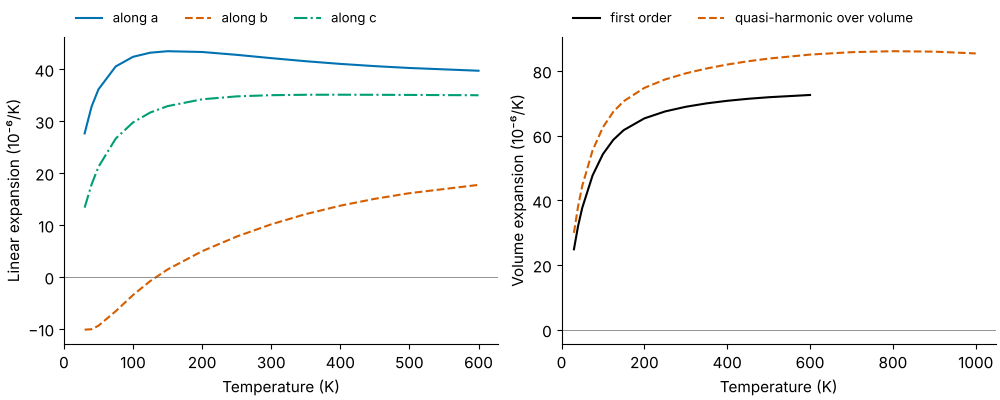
The coefficients of thermal expansion of F2, along the conventional cell's axes to first order (left) and of its volume (right). The first-order curves end before the strain from warming passes 1.7% in the mean or 3% in one direction. The quasi-harmonic curve ends where its least free energy leaves the volumes in the fit, or at 1,000 K.

#### The quasi-harmonic approximation over volume

At each of these volumes the cell's shape and the atoms were relaxed in the static potential, and the phonons were calculated again. Energies are in meV per atom, the static one being measured from the static minimum.

| Change (%) | Volume (Å³/atom) | Static energy | Static pressure (GPa) | Lowest mode (THz) | Mean (THz) | Phonons' free energy at 0 K | 300 K | 600 K | 900 K | In the fit |
| --- | --- | --- | --- | --- | --- | --- | --- | --- | --- | --- |
| −3.5 | 15.509 | 1.68 | 1.005 | 0.12i | 16.000 | 99.25 | 52.45 | −56.50 | −199.89 | yes |
| −2.0 | 15.750 | 0.52 | 0.537 | 0.12i | 15.957 | 98.99 | 51.49 | −58.38 | −202.71 | yes |
| −1.0 | 15.910 | 0.13 | 0.257 | 0.12i | 15.929 | 98.82 | 50.88 | −59.55 | −204.47 | yes |
| 0.0 | 16.071 | 0.00 | 0.000 | 0.12i | 15.899 | 98.63 | 50.25 | −60.76 | −206.27 | yes |
| 1.0 | 16.232 | 0.12 | −0.238 | 0.11i | 15.870 | 98.45 | 49.64 | −61.95 | −208.04 | yes |
| 2.0 | 16.393 | 0.47 | −0.455 | 0.13i | 15.842 | 98.28 | 49.00 | −63.16 | −209.86 | yes |
| 3.5 | 16.634 | 1.38 | −0.744 | 0.14i | 15.803 | 98.03 | 48.11 | −64.89 | −212.44 | yes |
| 5.0 | 16.875 | 2.69 | −0.991 | 0.13i | 15.767 | 97.81 | 47.29 | −66.48 | −214.81 | yes |
| 7.0 | 17.196 | 4.97 | −1.277 | 0.13i | 15.720 | 97.52 | 46.31 | −68.36 | −217.63 | yes |
| 9.5 | 17.598 | 8.58 | −1.592 | 0.12i | 15.656 | 97.12 | 45.10 | −70.70 | −221.13 | yes |

Modes that are imaginary or under 0.1 THz are left out of the sums, and take their entropy with them. So the fit uses the longest run of volumes round the static one in which a real lowest mode keeps a third of its frequency, the share that is left out changes by under 0.05%, the cell relaxed, and the results lie on smooth curves.

The static energy is fitted by a third-order Birch–Murnaghan curve, which gives the calculated pressures within 0.03 GPa, and the phonons' free energy by a parabola, which misses it at 300 K by at most 0.043 meV per atom. Their sum F is least at the equilibrium volume. There B = V·∂²F/∂V², α = (∂s/∂V)/B with s the entropy, and Cp = Cv + T·V·B·α².

| T (K) | Volume (Å³/atom) | B (GPa) | α volume (10⁻⁶/K) | The same to first order | Cp (J/(K mol of atoms)) |
| --- | --- | --- | --- | --- | --- |
| 0 | 16.1860 | 23.7 | 0.0 | 0.0 | 0.000 |
| 50 | 16.2043 | 23.6 | 44.4 | 37.6 | 7.159 |
| 75 | 16.2247 | 23.4 | 55.4 | 47.7 | 9.604 |
| 100 | 16.2487 | 23.3 | 62.6 | 54.3 | 11.478 |
| 125 | 16.2754 | 23.1 | 67.3 | 58.7 | 13.018 |
| 150 | 16.3036 | 22.9 | 70.6 | 61.7 | 14.299 |
| 200 | 16.3631 | 22.6 | 74.7 | 65.3 | 16.289 |
| 250 | 16.4253 | 22.2 | 77.3 | 67.4 | 17.767 |
| 300 | 16.4895 | 21.8 | 79.2 | 68.9 | 18.912 |
| 350 | 16.5558 | 21.4 | 80.7 | 69.9 | 19.822 |
| 400 | 16.6232 | 21.1 | 81.9 | 70.7 | 20.555 |
| 450 | 16.6922 | 20.7 | 83.0 | 71.4 | 21.154 |
| 500 | 16.7616 | 20.4 | 83.8 | 71.8 | 21.650 |
| 600 | 16.9037 | 19.7 | 85.0 | 72.5 | 22.425 |
| 700 | 17.0489 | 19.1 | 85.8 | none | 23.012 |
| 800 | 17.1962 | 18.5 | 86.1 | none | 23.483 |
| 900 | 17.3445 | 18.0 | 85.9 | none | 23.875 |
| 1000 | 17.4939 | 17.6 | 85.4 | none | 24.209 |

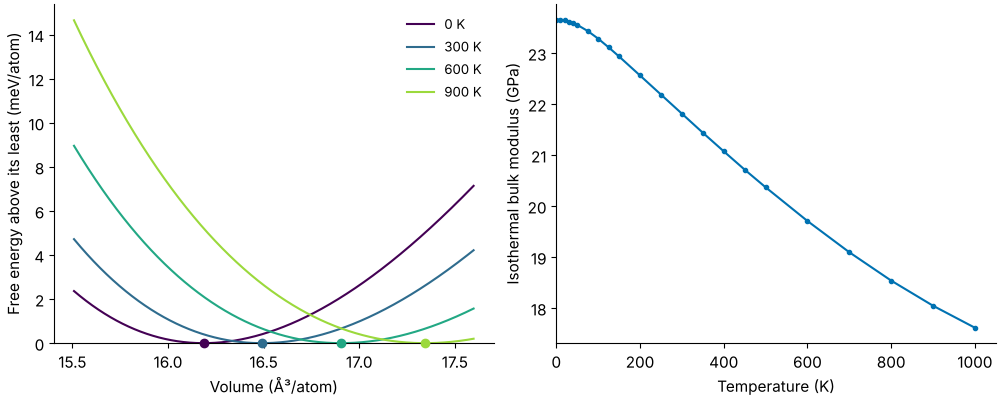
The fitted quasi-harmonic free energy of F2 against volume, each curve measured from its own lowest value, with a dot on each minimum that lies inside the range (left). The bulk modulus is the curvature at the minimum (right).

#### Error bars

The first-order calculation was repeated with a supercell of 1140 atoms, a mesh of 8×6×6 and strains of ±1.0%. Its lowest mode is 0.04i THz. At 300 K the two runs give the following.

| Run | α along a (10⁻⁶/K) | along b | along c | α volume | γ = αBV/Cv | Static B (GPa) | Cp (J/(K mol of atoms)) | Entropy (J/(K mol of atoms)) |
| --- | --- | --- | --- | --- | --- | --- | --- | --- |
| Main | 42.14 | 10.13 | 35.00 | 68.89 | 0.89 | 24.66 | 18.95 | 28.10 |
| Repeated | 40.19 | 9.79 | 33.63 | 72.97 | 0.95 | 24.75 | 18.93 | 28.07 |

The fit over volume was repeated without an outer volume.

| Fit | B (GPa) | α volume (10⁻⁶/K) |
| --- | --- | --- |
| All volumes | 21.81 | 79.22 |
| Without the smallest | 21.95 | 79.15 |
| Without the largest | 21.58 | 80.51 |

| Value | Source | Arithmetic | Change |
| --- | --- | --- | --- |
| Volume expansion, first order (10⁻⁶/K) | supercell, mesh and strain | 72.97 − 68.89 | 4.08 |
| Volume expansion, first order (10⁻⁶/K) | the two theories | 79.22 − 68.89 | 10.33 |
| Volume expansion, quasi-harmonic over volume (10⁻⁶/K) | the two theories | 68.89 − 79.22 | −10.33 |
| Volume expansion, quasi-harmonic over volume (10⁻⁶/K) | the fit's range | 80.51 − 79.22 | 1.29 |
| Grüneisen parameter, αBV/Cv | supercell, mesh and strain | 0.95 − 0.89 | 0.06 |
| Grüneisen parameter, αBV/Cv | the two theories | 10.33 × 0.0129, which is BV/Cv in 10⁶ K | 0.13 |
| Cp (J/(K mol of atoms)) | supercell, mesh and strain | 18.93 − 18.95 | −0.02 |
| Cp (J/(K mol of atoms)) | the expansion's bar | 2 × 11.11/68.89 × 0.49, which is Cp − Cv | 0.16 |
| Vibrational entropy (J/(K mol of atoms)) | supercell, mesh and strain | 28.07 − 28.10 | −0.03 |
| Static bulk modulus (GPa) | supercell, mesh and strain | 24.75 − 24.66 | 0.09 |
| Bulk modulus, quasi-harmonic over volume (GPa) | the fit's range | 21.58 − 21.81 | −0.23 |

A value's bar is the root of the sum of the squares of its changes, and at least one in the last place that is printed.

### The polymorph's values

| At 300 K | Value | Error bar | The bar covers |
| --- | --- | --- | --- |
| Volume expansion, first order (10⁻⁶/K) | 68.9 | ±11.1 | supercell, mesh and strain; the two theories |
| Volume expansion, quasi-harmonic over volume (10⁻⁶/K) | 79.2 | ±10.4 | the two theories; the fit's range |
| Grüneisen parameter, αBV/Cv | 0.89 | ±0.14 | supercell, mesh and strain; the two theories |
| Cp (J/(K mol of atoms)) | 18.95 | ±0.16 | supercell, mesh and strain; the expansion's bar |
| Vibrational entropy (J/(K mol of atoms)) | 28.10 | ±0.03 | supercell, mesh and strain |
| Static bulk modulus (GPa) | 24.7 | ±0.1 | supercell, mesh and strain |
| Bulk modulus, quasi-harmonic over volume (GPa) | 21.8 | ±0.2 | the fit's range |
| Cp (J/(g K)) | 0.265 | ±0.002 | supercell, mesh and strain; the expansion's bar |
| Debye temperature of the hot limit, from the mean square frequency (K) | 1855 | not calculated | nothing |

The linear expansion of F2 at 300 K, to first order and in 10⁻⁶/K, is:

| Run | Along a | Along b | Along c | Least principal value | Middle | Greatest |
| --- | --- | --- | --- | --- | --- | --- |
| Main | 42.1 | 10.1 | 35.0 | 7.4 | 10.1 | 51.3 |
| Repeated with other settings | 40.2 | 9.8 | 33.6 | 9.8 | 18.6 | 44.6 |

As a test, six supercells were drawn from the harmonic phonons' own distribution of displacements, with zero-point motion. This is the rms force that the harmonic constants miss in them, as a share of the whole, at the first of 100, 300 and 600 K where it passes 40%. The test's supercell is smaller than the phonons', and has harmonic constants of its own. A large share need not shift an element's mean frequency much.

| T (K) | All atoms of F2 | H | O | K | Au | Pb |
| --- | --- | --- | --- | --- | --- | --- |
| 100 | 42% | 45% | 42% | 28% | 21% | 23% |

No bar covers anharmonicity beyond the quasi-harmonic level or the functional's error. With the force constants interpolated between the supercell's own wave vectors, F2 has imaginary modes down to 0.10i THz, which are left out of any sum that meets them. At q = (2/31, −1/31, 2/31) in the conventional cell's reciprocal axes, interpolation gives 0.10i THz, and a supercell that holds that wave vector gives 0.16 THz. So that mode is an artefact of the interpolation. In F2 42% of the rms force at 100 K isn't harmonic, so its values at that temperature and above are rough. No separate long-range electric term is added to the phonons, so the splitting of longitudinal from transverse optical modes is missing at Γ and rough near it. Values above room temperature assume that the phase survives.

## Thermal conductivity of the lattice of polymorph F2

The phonons here are calculated in the learned interatomic potential that was used for the structure search.

Phonons carry heat in two ways. Each mode travels as a particle until it is scattered, which gives κ = Σ c·v·v·τ/V from its heat capacity c, group velocity v and lifetime τ. Where branches lie closer together than their widths, heat also passes between them like a wave. That second part, the coherence, comes from the terms of the Green–Kubo formula that join two different branches at one wave vector, each weighted by a Lorentzian of their difference in frequency with the sum of their widths. It is negligible in simple crystals, but its share grows with temperature, and it can dominate in large or soft cells. Both need the modes' widths, and so the cubic part of the energy.

Polymorph F2's values are those of ordering F2-1 (P2_1, 20 atoms) alone. It stands for 100% of the weight at 300 K, which is its own and that of any other orderings that weren't calculated and are assigned to it. It is periodic, so disorder among the sites isn't included.

### Polymorph F2

The structure (20 atoms in the primitive cell) is at rest in the potential, and its harmonic constants come from a supercell of 2560 atoms.

#### How anharmonic it is

Six supercells were drawn at each temperature from the harmonic phonons' own distribution of displacements, with zero-point motion and without modes under 0.3 THz. The measure is the rms of the force that the harmonic constants miss, over the rms of the whole force. The test's supercell is smaller than the phonons', and has harmonic constants of its own. Perturbation theory is taken here to be rough where that passes 0.4.

| T (K) | All atoms | H | O | K | Au | Pb |
| --- | --- | --- | --- | --- | --- | --- |
| 100 | 0.422 | 0.445 | 0.418 | 0.275 | 0.210 | 0.229 |
| 300 | 0.479 | 0.501 | 0.482 | 0.436 | 0.231 | 0.260 |
| 600 | 0.580 | 0.620 | 0.588 | 0.713 | 0.323 | 0.371 |

#### Third-order force constants

Each atom of the primitive cell was moved by ±0.03 Å along each axis, together with each atom within 5.36 Å of it, in a supercell of 120 atoms. That took 29,088 supercells. From the force F on a third atom, Φ = −[F(+,+) − F(+,−) − F(−,+) + F(−,−)]/(4h²), where h is the step. The constants were kept for the 15,944 ordered sets of three atoms, the first in the primitive cell, that all lie within that range of one another. They should not depend on the order of the three, and averaging over the orders changed them by 0.35%. They should also sum to zero over any one atom, since moving the whole crystal costs nothing. The cut-off breaks that rule slightly, and restoring it changed them by 0.36%.

#### Widths

A mode decays into two others, or merges with one, at a rate given by the golden rule, and its width is that rate over 2π. The sum runs over a mesh of 324 wave vectors, of which 100 are distinct, with tetrahedra for the conservation of energy. Natural isotopes add a width that doesn't depend on temperature. Widths here are full widths in THz, and a lifetime is τ = 1/(2π × width). These are the optical modes at Γ. The rule fails for a mode that is wider than its frequency, and overstates the isotopes' width in a flat branch. No separate long-range electric term is added to the phonons, so the splitting of longitudinal from transverse optical modes is missing at Γ and rough near it.

| Mode | THz | Width at 100 K | 300 K | 600 K | From isotopes | Lifetime at 300 K (ps) |
| --- | --- | --- | --- | --- | --- | --- |
| 4 | 1.17 | 0.0132 | 0.0427 | 0.0863 | 0.0000 | 3.73 |
| 5 | 1.31 | 0.0114 | 0.0375 | 0.0762 | 0.0000 | 4.24 |
| 6 | 1.38 | 0.0059 | 0.0196 | 0.0399 | 0.0000 | 8.10 |
| 7 | 1.58 | 0.0210 | 0.0704 | 0.1430 | 0.0000 | 2.26 |
| 8 | 1.63 | 0.0122 | 0.0398 | 0.0805 | 0.0000 | 4.00 |
| 9 | 1.76 | 0.0397 | 0.1263 | 0.2546 | 0.0000 | 1.26 |
| 10 | 1.87 | 0.0375 | 0.1209 | 0.2440 | 0.0001 | 1.32 |
| 11 | 2.15 | 0.0176 | 0.0607 | 0.1244 | 0.0001 | 2.62 |
| 12 | 2.18 | 0.0183 | 0.0609 | 0.1239 | 0.0001 | 2.61 |
| 13 | 2.37 | 0.0228 | 0.0785 | 0.1607 | 0.0000 | 2.03 |
| 14 | 2.42 | 0.0131 | 0.0486 | 0.1006 | 0.0001 | 3.27 |
| 15 | 2.57 | 0.0278 | 0.0956 | 0.1960 | 0.0003 | 1.66 |
| 16 | 2.71 | 0.0474 | 0.1549 | 0.3133 | 0.0013 | 1.02 |
| 17 | 2.77 | 0.0437 | 0.1349 | 0.2715 | 0.0005 | 1.17 |
| 18 | 2.85 | 0.0207 | 0.0808 | 0.1713 | 0.0003 | 1.96 |
| 19 | 2.94 | 0.0344 | 0.1083 | 0.2190 | 0.0002 | 1.47 |
| 20 | 3.08 | 0.0666 | 0.2002 | 0.4014 | 0.0006 | 0.793 |
| 21 | 3.31 | 0.0288 | 0.1043 | 0.2152 | 0.0003 | 1.52 |
| 22 | 3.38 | 0.0232 | 0.0786 | 0.1610 | 0.0002 | 2.02 |
| 23 | 3.68 | 0.0881 | 0.2983 | 0.6058 | 0.0025 | 0.529 |
| 24 | 3.82 | 0.0343 | 0.1108 | 0.2248 | 0.0013 | 1.42 |
| 25 | 4.32 | 0.0391 | 0.1519 | 0.3199 | 0.0003 | 1.05 |
| 26 | 4.77 | 0.1358 | 0.4437 | 0.9017 | 0.0009 | 0.358 |
| 27 | 4.78 | 0.1883 | 0.5539 | 1.1095 | 0.0024 | 0.286 |
| 28 | 6.79 | 0.1111 | 0.3639 | 0.7390 | 0.0006 | 0.437 |
| 29 | 6.91 | 0.1214 | 0.3976 | 0.8111 | 0.0009 | 0.399 |
| 30 | 7.26 | 0.1550 | 0.4724 | 0.9511 | 0.0003 | 0.337 |
| 31 | 7.49 | 0.1523 | 0.4597 | 0.9244 | 0.0019 | 0.345 |
| 32 | 7.52 | 0.0631 | 0.1684 | 0.3332 | 0.0061 | 0.912 |
| 33 | 7.65 | 0.0889 | 0.2451 | 0.4874 | 0.0019 | 0.644 |
| 34 | 9.09 | 0.1659 | 0.4772 | 0.9578 | 0.0007 | 0.333 |
| 35 | 9.16 | 0.1144 | 0.3602 | 0.7296 | 0.0012 | 0.440 |
| 36 | 9.94 | 0.2362 | 0.6542 | 1.3107 | 0.0006 | 0.243 |
| 37 | 10.45 | 0.2385 | 0.7077 | 1.4215 | 0.0026 | 0.224 |
| 38 | 10.74 | 0.0827 | 0.2414 | 0.4841 | 0.0044 | 0.647 |
| 39 | 11.00 | 0.0990 | 0.2935 | 0.5897 | 0.0017 | 0.539 |
| 40 | 11.41 | 0.1853 | 0.5256 | 1.0509 | 0.0047 | 0.300 |
| 41 | 11.68 | 0.1169 | 0.3208 | 0.6384 | 0.0001 | 0.496 |
| 42 | 11.99 | 0.1941 | 0.4937 | 0.9710 | 0.0009 | 0.322 |
| 43 | 13.11 | 0.1277 | 0.3085 | 0.6004 | 0.0021 | 0.512 |
| 44 | 13.26 | 0.1676 | 0.3844 | 0.7423 | 0.0017 | 0.412 |
| 45 | 15.77 | 0.0890 | 0.1783 | 0.3362 | 0.0342 | 0.749 |
| 46 | 15.98 | 0.1015 | 0.2048 | 0.3869 | 0.0094 | 0.743 |
| 47 | 16.22 | 0.0182 | 0.0371 | 0.0712 | 0.0024 | 4.02 |
| 48 | 16.60 | 0.1323 | 0.2347 | 0.4443 | 0.0126 | 0.644 |
| 49 | 24.29 | 0.0681 | 0.2871 | 0.6306 | 0.0000 | 0.554 |
| 50 | 24.57 | 0.0851 | 0.5305 | 1.2496 | 0.3047 | 0.191 |
| 51 | 27.83 | 0.4468 | 1.3803 | 2.8111 | 0.0000 | 0.115 |
| 52 | 28.71 | 0.3648 | 0.9250 | 1.8037 | 0.3128 | 0.129 |
| 53 | 29.57 | 0.2463 | 0.5112 | 0.9471 | 0.7437 | 0.127 |
| 54 | 29.60 | 0.1886 | 0.4504 | 0.8602 | 1.0990 | 0.103 |
| 55 | 32.17 | 0.2373 | 0.4140 | 0.7280 | the rule fails | none |
| 56 | 32.78 | 0.7116 | 1.0059 | 1.6474 | 0.3380 | 0.118 |
| 57 | 103.58 | 0.3054 | 1.2919 | 2.8046 | 1.5066 | 0.0569 |
| 58 | 104.48 | 0.3586 | 1.2520 | 2.6007 | 1.7325 | 0.0533 |
| 59 | 105.15 | 0.4253 | 1.1818 | 2.3211 | 0.3436 | 0.104 |
| 60 | 106.18 | 0.6674 | 1.5407 | 2.8751 | 1.6783 | 0.0494 |

Over the whole mesh at 300 K, with the branches numbered by frequency and the means weighted by heat capacity:

| Branch | Mean THz | Heat capacity (kJ/(m³ K)) | Mean speed (km/s) | Mean width (THz) | Particle conductivity (mW/(m K)) |
| --- | --- | --- | --- | --- | --- |
| 1 | 0.71 | 42.8 | 0.881 | 0.0342 | 166.3 |
| 2 | 0.82 | 42.8 | 0.808 | 0.0297 | 138.8 |
| 3 | 0.99 | 42.7 | 0.718 | 0.0316 | 84.2 |
| 4 | 1.12 | 42.8 | 0.557 | 0.0314 | 27.6 |
| 5 | 1.28 | 42.8 | 0.519 | 0.0387 | 25.2 |
| 6 | 1.44 | 42.8 | 0.421 | 0.0495 | 10.8 |
| 7 | 1.58 | 42.7 | 0.475 | 0.0603 | 11.3 |
| 8 | 1.68 | 42.7 | 0.418 | 0.0714 | 7.7 |
| 9 | 1.82 | 42.7 | 0.382 | 0.0689 | 6.2 |
| 10 | 1.93 | 42.6 | 0.358 | 0.0674 | 5.7 |
| 11 | 2.05 | 42.6 | 0.327 | 0.0690 | 4.4 |
| 12 | 2.16 | 42.5 | 0.327 | 0.0714 | 4.1 |
| 13 | 2.33 | 42.5 | 0.310 | 0.0699 | 3.8 |
| 14 | 2.43 | 42.4 | 0.275 | 0.0869 | 2.4 |
| 15 | 2.57 | 42.4 | 0.437 | 0.1154 | 4.5 |
| 16 | 2.70 | 42.3 | 0.337 | 0.1602 | 2.3 |
| 17 | 2.85 | 42.2 | 0.419 | 0.1257 | 4.5 |
| 18 | 2.99 | 42.1 | 0.394 | 0.1253 | 3.6 |
| 19 | 3.12 | 42.1 | 0.358 | 0.1259 | 3.0 |
| 20 | 3.23 | 42.0 | 0.403 | 0.1422 | 3.9 |
| 21 | 3.36 | 41.9 | 0.283 | 0.1232 | 2.2 |
| 22 | 3.46 | 41.9 | 0.305 | 0.1636 | 1.5 |
| 23 | 4.04 | 41.5 | 1.081 | 0.2606 | 20.4 |
| 24 | 4.28 | 41.3 | 0.893 | 0.2147 | 14.3 |
| 25 | 4.62 | 41.0 | 0.781 | 0.2112 | 9.5 |
| 26 | 4.90 | 40.8 | 0.497 | 0.2694 | 6.7 |
| 27 | 5.59 | 40.2 | 1.948 | 0.4132 | 24.7 |
| 28 | 6.86 | 38.9 | 0.539 | 0.3864 | 1.9 |
| 29 | 7.07 | 38.7 | 0.428 | 0.3308 | 1.9 |
| 30 | 7.41 | 38.3 | 0.597 | 0.2520 | 4.6 |
| 31 | 7.53 | 38.1 | 0.504 | 0.3116 | 2.2 |
| 32 | 7.94 | 37.6 | 1.592 | 0.5225 | 11.9 |
| 33 | 8.35 | 37.1 | 1.293 | 0.3405 | 16.3 |
| 34 | 8.88 | 36.4 | 0.511 | 0.4116 | 1.6 |
| 35 | 9.25 | 35.9 | 0.462 | 0.3641 | 1.3 |
| 36 | 9.59 | 35.4 | 0.635 | 0.4659 | 2.2 |
| 37 | 10.61 | 34.0 | 0.418 | 0.4660 | 0.9 |
| 38 | 10.90 | 33.5 | 0.486 | 0.3772 | 1.9 |
| 39 | 11.29 | 33.0 | 0.300 | 0.4438 | 0.9 |
| 40 | 11.45 | 32.7 | 0.423 | 0.3661 | 1.7 |
| 41 | 12.16 | 31.6 | 1.260 | 0.3931 | 8.5 |
| 42 | 12.84 | 30.6 | 1.003 | 0.3626 | 8.4 |
| 43 | 13.40 | 29.7 | 0.693 | 0.3934 | 2.3 |
| 44 | 13.54 | 29.5 | 0.586 | 0.4672 | 1.5 |
| 45 | 15.75 | 26.0 | 0.188 | 0.2215 | 0.3 |
| 46 | 16.05 | 25.5 | 0.545 | 0.2224 | 2.6 |
| 47 | 16.41 | 24.9 | 0.427 | 0.1714 | 2.7 |
| 48 | 16.66 | 24.5 | 0.735 | 0.1895 | 4.8 |
| 49 | 24.45 | 13.7 | 0.303 | 0.4614 | 0.2 |
| 50 | 24.62 | 13.5 | 0.149 | 1.0257 | 0.0 |
| 51 | 28.20 | 9.8 | 0.858 | 0.9960 | 0.6 |
| 52 | 28.76 | 9.3 | 0.247 | 1.4626 | 0.0 |
| 53 | 29.59 | 8.6 | 0.105 | 1.7615 | 0.0 |
| 54 | 29.65 | 8.6 | 0.242 | 1.2930 | 0.0 |
| 55 | 32.21 | 6.7 | 0.205 | the rule fails | 0.0 |
| 56 | 32.64 | 6.4 | 0.532 | 1.0081 | 0.1 |
| 57 | 103.92 | 0.0 | 0.745 | 2.2942 | 0.0 |
| 58 | 104.48 | 0.0 | 0.362 | 3.4961 | 0.0 |
| 59 | 105.34 | 0.0 | 0.498 | 3.6382 | 0.0 |
| 60 | 106.00 | 0.0 | 0.628 | 2.9623 | 0.0 |

The heat capacity comes to 1.91 MJ/(m³ K), and the last column to 0.681 W/(m K). The mean mode moves at 0.58 km/s and has a width of 0.25 THz, against a mean spacing between branches of 106.29/60 = 1.8 THz. Weighted by the particle conductivity, the median speed is 1.35 km/s, the median lifetime 6.5 ps and the median mean free path 6.0 nm.

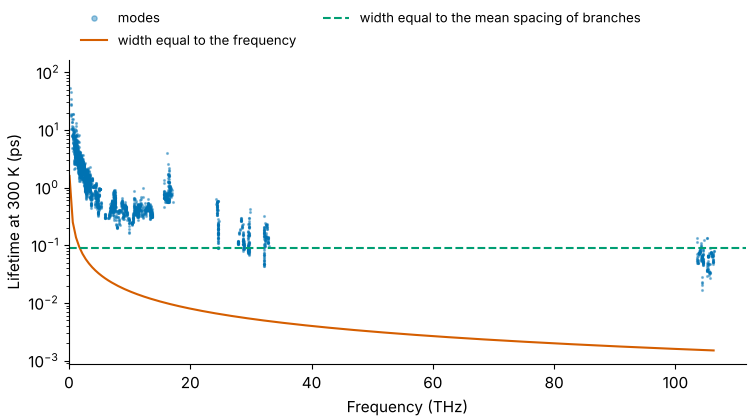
The lifetimes at 300 K of 2,500 modes of F2, picked at random from the mesh's distinct wave vectors. Modes below the dashed line overlap their neighbours, as do some above it where branches crowd. Below the solid line a mode would hardly oscillate, and none of those drawn lies there. The short lifetimes in flat branches from 32.2 THz up are probably artefacts of the rule for isotopes, which fails there.

#### The conductivity

Conductivities are in W/(m K). x, y and z are the Cartesian axes in which the conventional cell's unit vectors are a = (0.000, 1.000, 0.000), b = (1.000, 0.000, 0.000), c = (0.000, −0.426, −0.905).

| T (K) | xx | yy | zz | yz | xz | xy | Mean as particles | Mean between branches | Mean in total | Width ÷ frequency, capped at 100%, mean by heat capacity |
| --- | --- | --- | --- | --- | --- | --- | --- | --- | --- | --- |
| 50 | 5.303 | 3.666 | 3.416 | −0.323 | −0.001 | 0.000 | 4.092 | 0.036 | 4.128 | 0.5% |
| 100 | 2.869 | 1.696 | 1.531 | −0.155 | −0.001 | 0.000 | 1.940 | 0.092 | 2.032 | 1.3% |
| 150 | 2.114 | 1.187 | 1.063 | −0.099 | 0.000 | 0.000 | 1.313 | 0.142 | 1.455 | 2.0% |
| 200 | 1.721 | 0.962 | 0.862 | −0.072 | 0.000 | 0.000 | 1.001 | 0.181 | 1.182 | 2.7% |
| 300 | 1.316 | 0.758 | 0.681 | −0.045 | 0.000 | 0.000 | 0.681 | 0.237 | 0.918 | 3.9% |
| 400 | 1.112 | 0.667 | 0.598 | −0.029 | 0.000 | 0.000 | 0.516 | 0.276 | 0.792 | 5.1% |
| 500 | 0.991 | 0.617 | 0.553 | −0.019 | 0.000 | 0.000 | 0.415 | 0.305 | 0.720 | 6.3% |
| 600 | 0.912 | 0.588 | 0.526 | −0.012 | 0.000 | 0.000 | 0.347 | 0.328 | 0.676 | 7.5% |
| 750 | 0.838 | 0.564 | 0.504 | −0.003 | 0.000 | 0.000 | 0.279 | 0.357 | 0.635 | 9.3% |
| 900 | 0.793 | 0.553 | 0.493 | 0.004 | 0.000 | 0.000 | 0.233 | 0.380 | 0.613 | 11.1% |

At 300 K the principal values are 0.660, 0.778 and 1.32, and the terms between branches give 26% of the mean. From 300 to 600 K the mean goes as T to the power −0.44, where particles with a classical heat capacity would give −1. The value at 50 K hangs on few modes, and is the least sure.

With the heat capacity C, the mean conductivity gives the diffusivity κ/C, which sets how fast a change of temperature spreads, and the effusivity √(κC), which sets how much heat a surface takes up.

| T (K) | κ (W/(m K)) | C (MJ/(m³ K)) | Diffusivity (mm²/s) | Effusivity (W √s/(m² K)) |
| --- | --- | --- | --- | --- |
| 100 | 2.03 | 1.17 | 1.74 | 1540 |
| 300 | 0.918 | 1.91 | 0.481 | 1320 |
| 600 | 0.676 | 2.22 | 0.304 | 1230 |

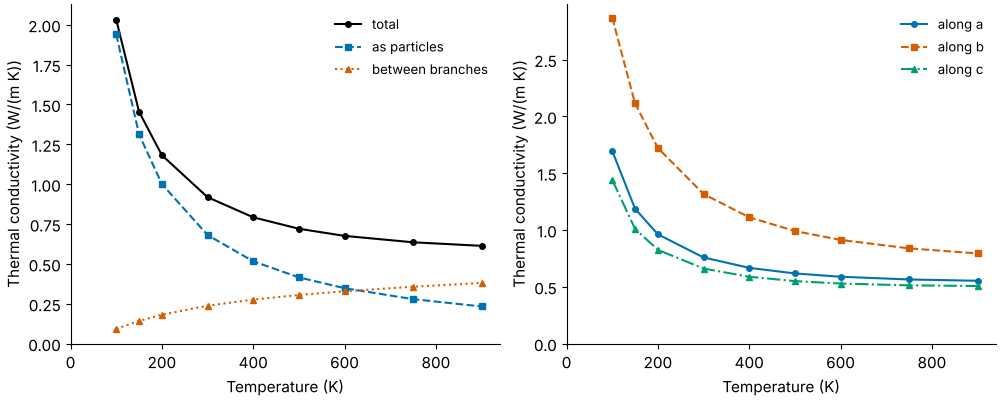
The lattice's thermal conductivity of F2, from the first run (on a mesh, with Lorentzian lines), as the mean over directions with its two parts (left), and in total along the conventional cell's axes (right).

#### Which phonons carry it

| Frequency (THz) | Particle conductivity at 300 K (mW/(m K)) |
| --- | --- |
| 0.00 to 5.32 | 581.8 |
| 5.32 to 10.63 | 62.3 |
| 10.63 to 15.95 | 26.2 |
| 15.95 to 21.26 | 9.7 |
| 21.26 to 26.58 | 0.2 |
| 26.58 to 31.89 | 0.7 |
| 31.89 to 37.21 | 0.1 |
| 37.21 to 42.52 | 0.0 |
| 42.52 to 47.84 | 0.0 |
| 47.84 to 53.15 | 0.0 |
| 53.15 to 58.47 | 0.0 |
| 58.47 to 63.78 | 0.0 |
| 63.78 to 69.10 | 0.0 |
| 69.10 to 74.41 | 0.0 |
| 74.41 to 79.73 | 0.0 |
| 79.73 to 85.05 | 0.0 |
| 85.05 to 90.36 | 0.0 |
| 90.36 to 95.68 | 0.0 |
| 95.68 to 100.99 | 0.0 |
| 100.99 to 106.31 | 0.0 |

| Mean free path up to (nm) | Share of the particle conductivity |
| --- | --- |
| 0.24 | 1.3% |
| 0.48 | 5.0% |
| 0.96 | 15.0% |
| 1.9 | 32.4% |
| 3.9 | 41.4% |
| 7.7 | 53.0% |
| 15 | 67.7% |
| 31 | 80.3% |
| 62 | 91.2% |

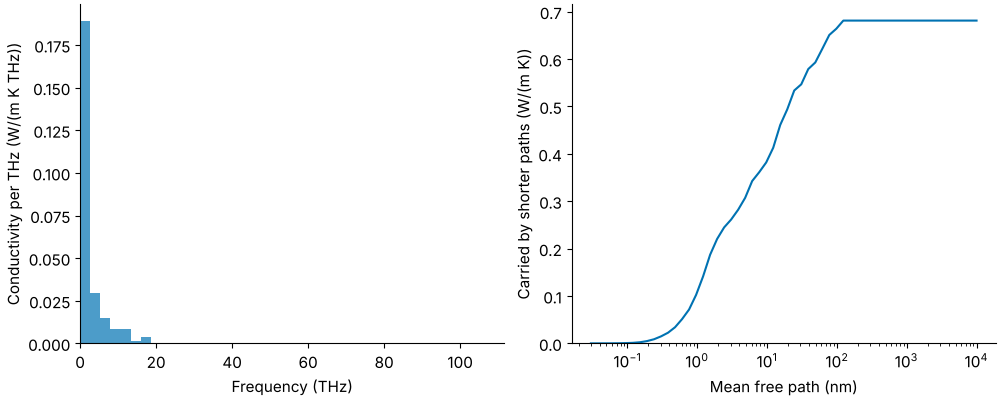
Which phonons of F2 carry the particle part of the conductivity at 300 K, by frequency (left) and accumulated over mean free path (right). Half of it comes from under 0.9 THz, and half from paths shorter than 6.0 nm.

Walls a distance L apart add a rate of about v/L to each mode. This is the mean conductivity with them, taking the terms between branches as unchanged, beside that of an isotopically pure crystal.

| T (K) | Large crystal | L = 10 nm | L = 30 nm | L = 100 nm | L = 1,000 nm | No isotopes |
| --- | --- | --- | --- | --- | --- | --- |
| 100 | 2.03 | 0.734 | 1.08 | 1.46 | 1.92 | 2.04 |
| 300 | 0.918 | 0.633 | 0.743 | 0.835 | 0.907 | 0.921 |
| 600 | 0.676 | 0.571 | 0.619 | 0.652 | 0.673 | 0.677 |

#### Convergence

At 300 K, as means over directions in W/(m K):

| Run | Wave vectors | Range of the constants (Å) | As particles | Between branches | Total |
| --- | --- | --- | --- | --- | --- |
| Main | 324 | 5.36 | 0.681 | 0.237 | 0.918 |
| Coarser mesh | 140 | 5.36 | 0.598 | 0.232 | 0.830 |
| Coarser mesh and shorter range | 140 | 4.40 | 0.623 | 0.230 | 0.853 |

The runs' differences give an error bar on the mean at 300 K. Where the finer mesh gives more, what a mesh misses is taken to go as its spacing.

| Source | Arithmetic | Change (W/(m K)) |
| --- | --- | --- |
| Mesh, carried on to an endless one | (0.918 − 0.830)/(∛(324/140) − 1) | 0.273 |
| Range of the constants | 0.853 − 0.830 | 0.023 |

The root of the sum of their squares is 0.274 W/(m K).

A finite mesh misses the longest sound waves, and relaxation times treat collisions that keep the crystal momentum as if they resisted the flow. Both tend to make the value too low, and leaving out four-phonon scattering and defects makes it too high.

### The polymorph's values

At 300 K the mean is 0.9 ± 0.3 W/(m K). That bar is the mean's alone, and covers the mesh and the range of the third-order constants, but those constants weren't tested against DFT for F2. It doesn't cover the harmonic supercell's size, four-phonon scattering, the shift of frequencies with temperature or defects, which may matter more.

At 300 K F2 conducts 0.758, 1.32 and 0.660 W/(m K) along its conventional axes a, b and c. Half of its particle part comes from mean free paths under 6.0 nm, and grains of 30 nm would bring the mean down to 0.743 W/(m K).

A screw axis or glide plane pairs bands on the zone's faces. Where the mesh has points there, their heat can be counted as coherence, so that share may be too high and the particle part too low. The total is hardly affected, but the figures for grains and free paths rest on the particle part. With the force constants interpolated between the supercell's own wave vectors, F2 has imaginary modes down to 0.10i THz, which are left out of any sum that meets them. At q = (2/31, −1/31, 2/31) in the conventional cell's reciprocal axes, interpolation gives 0.10i THz, and a supercell that holds that wave vector gives 0.16 THz. So that mode is an artefact of the interpolation. In F2 42% of the rms force at 100 K isn't harmonic, so its values at that temperature and above are rough. No separate long-range electric term is added to the phonons, so the splitting of longitudinal from transverse optical modes is missing at Γ and rough near it. The values are for a perfect crystal, and assume that the phase survives at each temperature.



Further known sources of error: the mesh of k-points or wave vectors.

## Inelastic neutron scattering of polymorph F2

The phonons here are calculated in the learned interatomic potential that was used for the structure search.

A neutron that creates a phonon loses that phonon's energy, so the scattering at each momentum transfer Q maps the spectrum. For one mode of angular frequency ω and eigenvector e, the strength is |Σ b·exp(−Q·U·Q/2)·(Q·e)/√m|²·(n + 1)·ħ/(2ω). Σ runs over the primitive cell's N atoms, b is the natural element's coherent scattering length in pymatgen's table, U the atom's mean square displacement, m its mass and n the mode's occupation. The dynamical matrix is taken at Q with the atoms' positions in its phases, so e already holds the phase factor through which the atoms interfere. S(Q, E) is the sum of the strengths in an energy bin, averaged over the directions of Q, and divided by N and by the bin's width. Modes under 0.1 THz are left out.

Polymorph F2's values are those of ordering F2-1 (P2_1, 20 atoms) alone. It stands for 100% of the weight at 300 K, which is its own and that of any other orderings that weren't calculated and are assigned to it. It is periodic, so disorder among the sites isn't included.

### Polymorph F2

The phonons are the learned potential's, from a supercell of 2560 atoms. In each of 40 shells of Q, 0.25 1/Å thick, 100 vectors were drawn at random. The table gives S(Q, E) in thousandths of fm² per meV and atom, averaged over ranges of Q in 1/Å. Empty rows are skipped. Below the optical modes the scattering comes from few of the vectors, and is the least sure. Warming fills the low modes, but its thermal factor also weakens every one-phonon line, so the warm spectrum can lie under the cold one at high energies.

| Energy (meV) | 20 K, Q 0 to 2 | 20 K, Q 2 to 4 | 20 K, Q 4 to 6 | 20 K, Q 6 to 8 | 20 K, Q 8 to 10 | 300 K, Q 2 to 10 |
| --- | --- | --- | --- | --- | --- | --- |
| 0.0 to 2.6 | 1.4 | 27.3 | 88.0 | 140.1 | 244.5 | 561.6 |
| 2.6 to 5.2 | 5.4 | 74.5 | 180.4 | 326.7 | 506.4 | 767.4 |
| 5.2 to 7.7 | 4.7 | 53.0 | 138.3 | 226.0 | 348.4 | 366.5 |
| 7.7 to 10.3 | 4.1 | 39.1 | 94.1 | 173.7 | 257.9 | 208.0 |
| 10.3 to 12.9 | 2.6 | 24.3 | 59.9 | 102.0 | 154.5 | 96.2 |
| 12.9 to 15.5 | 2.4 | 20.2 | 47.6 | 87.6 | 132.3 | 75.2 |
| 15.5 to 18.1 | 0.3 | 6.3 | 16.8 | 25.5 | 33.9 | 17.2 |
| 18.1 to 20.7 | 1.4 | 25.0 | 68.3 | 94.4 | 133.9 | 53.3 |
| 20.7 to 23.2 | 0.3 | 5.9 | 14.1 | 16.7 | 23.7 | 10.2 |
| 23.2 to 25.8 | 0.1 | 3.2 | 8.2 | 7.8 | 10.0 | 4.8 |
| 25.8 to 28.4 | 0.7 | 11.1 | 21.0 | 25.7 | 38.9 | 16.2 |
| 28.4 to 31.0 | 2.3 | 28.5 | 66.6 | 86.8 | 124.8 | 49.8 |
| 31.0 to 33.6 | 1.6 | 14.6 | 37.6 | 58.7 | 79.4 | 29.5 |
| 33.6 to 36.2 | 0.9 | 7.3 | 17.9 | 24.6 | 36.3 | 13.9 |
| 36.2 to 38.7 | 2.1 | 15.4 | 39.6 | 62.1 | 87.4 | 32.3 |
| 38.7 to 41.3 | 0.9 | 7.6 | 17.5 | 23.7 | 31.2 | 10.9 |
| 41.3 to 43.9 | 0.4 | 2.1 | 7.0 | 12.6 | 17.0 | 5.7 |
| 43.9 to 46.5 | 1.0 | 8.9 | 24.5 | 39.1 | 55.1 | 18.8 |
| 46.5 to 49.1 | 1.6 | 10.6 | 30.0 | 52.6 | 72.5 | 24.1 |
| 49.1 to 51.7 | 0.4 | 2.5 | 7.4 | 11.6 | 15.4 | 5.3 |
| 51.7 to 54.2 | 0.9 | 5.7 | 16.1 | 24.9 | 38.6 | 12.0 |
| 54.2 to 56.8 | 1.7 | 8.8 | 22.3 | 39.7 | 53.6 | 17.7 |
| 56.8 to 59.4 | 0.1 | 0.4 | 0.8 | 1.4 | 1.5 | 0.6 |
| 64.6 to 67.2 | 1.0 | 7.0 | 19.4 | 30.7 | 46.1 | 12.1 |
| 67.2 to 69.7 | 0.6 | 7.1 | 20.1 | 29.4 | 44.2 | 10.5 |
| 69.7 to 72.3 | 0.1 | 0.4 | 1.6 | 2.7 | 3.8 | 0.9 |
| 98.1 to 100.7 | 0.3 | 1.5 | 2.6 | 3.6 | 4.4 | 1.5 |
| 100.7 to 103.3 | 3.4 | 28.1 | 53.2 | 67.0 | 59.8 | 27.6 |
| 113.6 to 116.2 | 1.0 | 5.3 | 9.4 | 14.0 | 12.7 | 5.8 |
| 116.2 to 118.8 | 2.3 | 10.0 | 21.4 | 24.5 | 26.3 | 11.3 |
| 118.8 to 121.4 | 2.0 | 8.7 | 17.3 | 22.4 | 17.7 | 9.2 |
| 121.4 to 124.0 | 4.3 | 23.3 | 46.7 | 58.3 | 58.1 | 25.3 |
| 131.7 to 134.3 | 1.9 | 13.8 | 25.3 | 32.0 | 33.1 | 12.4 |
| 134.3 to 136.9 | 2.0 | 7.8 | 16.7 | 19.6 | 20.1 | 7.7 |
| 426.2 to 428.7 | 0.0 | 0.7 | 1.2 | 2.4 | 2.5 | 0.6 |
| 428.7 to 431.3 | 0.2 | 2.4 | 5.4 | 8.2 | 7.5 | 2.4 |
| 431.3 to 433.9 | 0.4 | 3.3 | 6.8 | 11.2 | 10.9 | 3.7 |
| 433.9 to 436.5 | 0.5 | 2.6 | 5.7 | 9.5 | 9.5 | 3.2 |
| 436.5 to 439.1 | 0.9 | 2.5 | 5.8 | 10.2 | 9.7 | 3.0 |
| 439.1 to 441.7 | 0.3 | 0.4 | 1.1 | 2.4 | 2.7 | 0.7 |

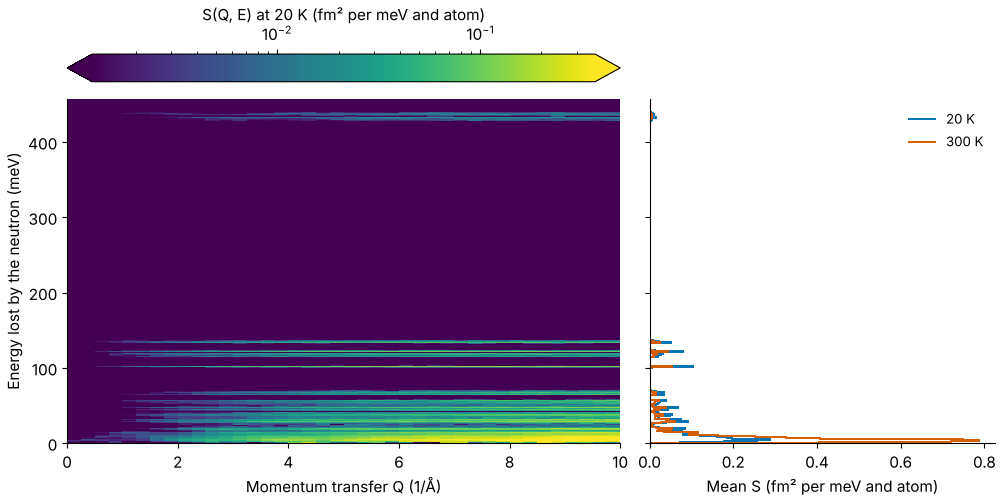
The coherent one-phonon scattering by a powder of F2 at 20 K (left, on a logarithmic scale), and its mean over Q from 2 to 10 1/Å at two temperatures (right). The speckle comes from sampling 100 vectors in each shell of Q.

These are the peaks of the mean spectrum at 20 K. A peak is a bin, 1.29 meV wide, that stands over three combined standard errors above the dip between it and any higher one. The search starts after the first bin that lies wholly above 0.1 THz, and at most the ten highest are listed.

| Energy (meV) | THz | S (fm² per meV and atom) | Standard error of S over ten batches of directions |
| --- | --- | --- | --- |
| 4.5 | 1.09 | 0.2883 | ±0.0067 |
| 13.6 | 3.28 | 0.1078 | ±0.0013 |
| 20.0 | 4.84 | 0.0844 | ±0.0031 |
| 29.1 | 7.03 | 0.0909 | ±0.0018 |
| 31.6 | 7.65 | 0.0743 | ±0.0018 |
| 38.1 | 9.21 | 0.0536 | ±0.0013 |
| 47.1 | 11.40 | 0.0670 | ±0.0013 |
| 101.4 | 24.51 | 0.1033 | ±0.0017 |
| 122.0 | 29.51 | 0.0799 | ±0.0012 |
| 133.7 | 32.32 | 0.0504 | ±0.0010 |

### Limits

As a test, six supercells were drawn from the harmonic phonons' own distribution of displacements, with zero-point motion. This is the rms force that the harmonic constants miss in them, as a share of the whole, at the first of 100, 300 and 600 K where it passes 40%. The test's supercell is smaller than the phonons', and has harmonic constants of its own. A large share need not shift an element's mean frequency much.

| T (K) | All atoms of F2 | H | O | K | Au | Pb |
| --- | --- | --- | --- | --- | --- | --- |
| 100 | 42% | 45% | 42% | 28% | 21% | 23% |

The bars cover the sampling alone. Incoherent scattering, absorption, scattering by several phonons and the modes' widths are left out, as is which Q and E an instrument can reach. With the force constants interpolated between the supercell's own wave vectors, F2 has imaginary modes down to 0.10i THz, which are left out of any sum that meets them. At q = (2/31, −1/31, 2/31) in the conventional cell's reciprocal axes, interpolation gives 0.10i THz, and a supercell that holds that wave vector gives 0.16 THz. So that mode is an artefact of the interpolation. In F2 42% of the rms force at 100 K isn't harmonic, so its values at that temperature and above are rough. No separate long-range electric term is added to the phonons, so the splitting of longitudinal from transverse optical modes is missing at Γ and rough near it. Ordinary hydrogen scatters mostly incoherently, so a measured spectrum would follow its own motion instead.

Further known sources of error: the form of the fit or interpolation.

## Powder patterns and thermal motion of polymorph F2

DFT here is VASP in r²SCAN+rVV10.

The phonons here are calculated in the learned interatomic potential that was used for the structure search.

A powder pattern is how a laboratory would recognise the phase. The lines' places follow from the cell by Bragg's law, λ = 2d sin θ, and their strengths from the structure factor F = Σ f·exp(−2π² g·U·g)·exp(2πi g·r), summed over the atoms. Here g is the reciprocal vector of length 1/d, r an atom's place, U its tensor of mean square displacements, and f its scattering strength. For X-rays f starts at the atomic number and falls with sin θ/λ, and for neutrons it's a fixed length, which doesn't grow with the atomic number. Both come from standard tables for neutral, natural atoms. The wavelength is set to λ = 1.5406 Å (copper Kα₁) throughout.

Polymorph F2's values are those of ordering F2-1 (P2_1, 20 atoms) alone. It stands for 100% of the weight at 300 K, which is its own and that of any other orderings that weren't calculated and are assigned to it. It is periodic, so disorder among the sites isn't included.

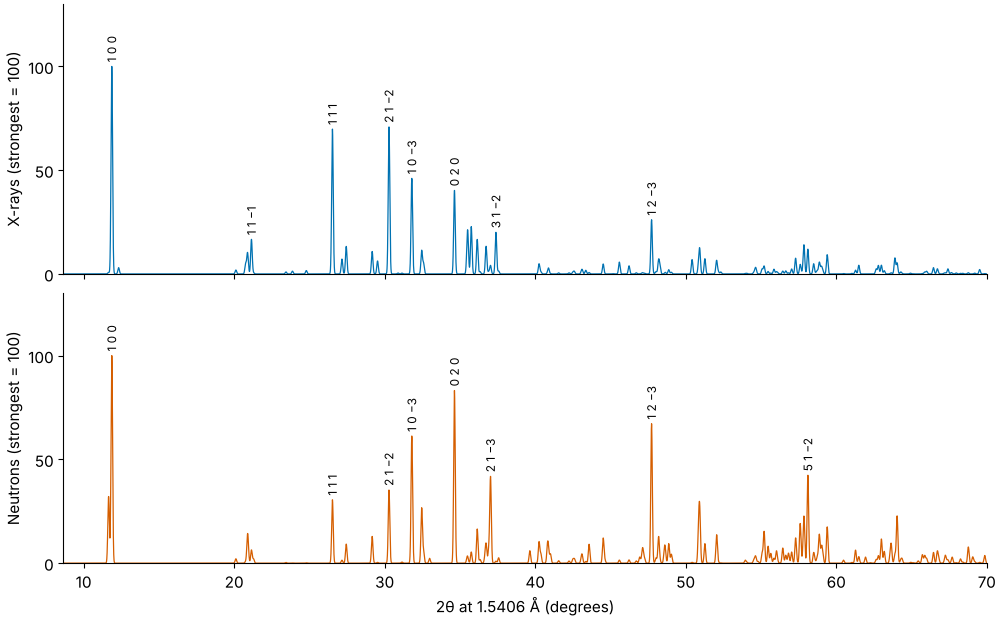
The calculated powder pattern of F2, for X-rays (top) and neutrons (bottom). Lines are given a full width of 0.12°, and some strong peaks are labelled, in the conventional cell of F2, by the reflection that adds the most at their top.

### Polymorph F2

DFT's static cell, in P2_1, has a = 8.254, b = 5.139 and c = 8.407 Å, with α = 90.0°, β = 116.1° and γ = 90.0°. The thermal strain comes from the learned potential's phonons in twelve strained cells. To first order it is the elastic compliance times Σ E·γ/V, where E is a mode's energy with its zero-point part, γ its Grüneisen tensor and V the volume. At 300 K that gives 1.14%, 0.70% and 1.11% along a, b and c. The cell then has a = 8.349, b = 5.176 and c = 8.501 Å, with α = 90.0°, β = 116.9° and γ = 90.0°, which is 2.3% larger in volume. The fractional coordinates are left as DFT's.

#### Thermal motion

An atom of mass m has U = Σ E·e·e*/(m·ω²), averaged over the mesh's wave vectors and summed over the branches, where E is a mode's energy with its zero-point part and e the atom's part of its eigenvector. These come from the learned potential's harmonic phonons, on a mesh of 12×8×8. A finite mesh misses a little of the longest waves' motion. At 300 K the distinct sites have the following, in Å², with B = 8π²U for the mean.

| Element and Wyckoff letter | x | y | z | Least U | Middle | Greatest | Mean U | B |
| --- | --- | --- | --- | --- | --- | --- | --- | --- |
| H a | 0.4750 | 0.2385 | 0.4985 | 0.0292 | 0.0347 | 0.0432 | 0.0357 | 2.82 |
| H a | 0.4193 | 0.4616 | 0.7248 | 0.0241 | 0.0323 | 0.0364 | 0.0309 | 2.44 |
| O a | 0.8900 | 0.0263 | 0.0237 | 0.0125 | 0.0160 | 0.0210 | 0.0165 | 1.30 |
| O a | 0.9046 | 0.5239 | 0.2288 | 0.0159 | 0.0176 | 0.0229 | 0.0188 | 1.48 |
| O a | 0.3948 | 0.4734 | 0.8285 | 0.0193 | 0.0224 | 0.0227 | 0.0214 | 1.69 |
| O a | 0.5557 | 0.9199 | 0.4897 | 0.0204 | 0.0314 | 0.0404 | 0.0307 | 2.43 |
| K a | 0.5153 | 0.4698 | 0.1863 | 0.0179 | 0.0261 | 0.0432 | 0.0290 | 2.29 |
| Au a | 0.1757 | 0.4640 | 0.3650 | 0.0152 | 0.0187 | 0.0199 | 0.0179 | 1.42 |
| Pb a | 0.0910 | 0.4658 | 0.7020 | 0.0120 | 0.0156 | 0.0182 | 0.0153 | 1.21 |
| Pb a | 0.8263 | 0.4570 | 0.9403 | 0.0136 | 0.0147 | 0.0191 | 0.0158 | 1.25 |

| T (K) | Mean U of H | Mean U of O | Mean U of K | Mean U of Au | Mean U of Pb |
| --- | --- | --- | --- | --- | --- |
| 0 | 0.0167 | 0.0046 | 0.0046 | 0.0016 | 0.0014 |
| 100 | 0.0208 | 0.0089 | 0.0105 | 0.0062 | 0.0053 |
| 200 | 0.0268 | 0.0152 | 0.0196 | 0.0120 | 0.0104 |
| 300 | 0.0333 | 0.0219 | 0.0290 | 0.0179 | 0.0155 |
| 400 | 0.0403 | 0.0287 | 0.0385 | 0.0239 | 0.0207 |
| 600 | 0.0551 | 0.0426 | 0.0576 | 0.0358 | 0.0310 |
| 900 | 0.0785 | 0.0635 | 0.0862 | 0.0536 | 0.0464 |

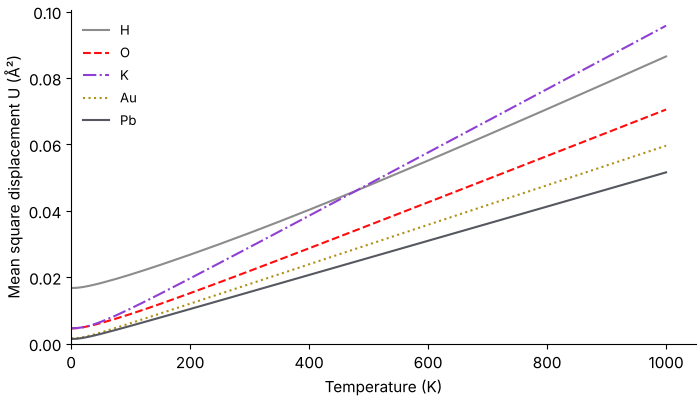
The harmonic mean square displacement along one direction in F2, averaged over directions and over each element's atoms. What remains at 0 K is zero-point motion.

#### The strongest X-ray line, worked through

For 1 0 0, d = 7.4487 Å, so 2θ = 11.87° and sin θ/λ = 0.0671 per Å. Each element's sum is over its atoms in the calculated cell of 20, and holds their phases and thermal factors.

| Element | f (electrons) | Sum, real part | Imaginary part |
| --- | --- | --- | --- |
| H | 0.93 | 0.000 | −3.680 |
| O | 7.64 | 0.000 | −0.265 |
| K | 17.72 | 0.000 | −1.961 |
| Au | 77.16 | 0.000 | 0.895 |
| Pb | 79.87 | 0.000 | 2.590 |

Adding f times each sum gives |F| = 235.7 electrons. The line's strength is |F|² times the number of equivalent reflections, 2, times the Lorentz and polarisation factor (1 + cos²2θ)/(sin²θ·cos θ) = 184.0. Neutrons have the same form without the factor 1 + cos²2θ.

#### Lines

From 2θ = 3.1° to 70°, 136 distinct reflections reach 1% of the strongest for X-rays or for neutrons. Reflections that overlap are listed apart.

| h k l | d (Å) | 2θ (°) | Equivalents | X-ray F (electrons) | X-ray strength (strongest = 100) | Neutron F (fm) | Neutron strength (strongest = 100) |
| --- | --- | --- | --- | --- | --- | --- | --- |
| 0 0 1 | 7.5845 | 11.66 | 2 | 19.9 | 0.7 | 20.1 | 32.1 |
| 1 0 0 | 7.4487 | 11.87 | 2 | 235.7 | 100.0 | 36.2 | 100.0 |
| 1 0 −1 | 7.1763 | 12.32 | 2 | 42.6 | 3.0 | 0.4 | 0.0 |
| 1 0 1 | 4.4110 | 20.11 | 2 | 55.4 | 1.9 | 8.8 | 2.1 |
| 0 1 1 | 4.2752 | 20.76 | 4 | 64.0 | 4.7 | 3.7 | 0.7 |
| 1 1 0 | 4.2502 | 20.88 | 4 | 89.3 | 9.0 | 14.2 | 10.1 |
| 1 0 −2 | 4.2417 | 20.93 | 2 | 52.3 | 1.5 | 14.6 | 5.3 |
| 1 1 −1 | 4.1976 | 21.15 | 4 | 122.8 | 16.7 | 11.4 | 6.3 |
| 2 0 −1 | 4.1703 | 21.29 | 2 | 30.8 | 0.5 | 9.1 | 2.0 |
| 2 0 0 | 3.7244 | 23.87 | 2 | 56.1 | 1.4 | 2.0 | 0.1 |
| 2 0 −2 | 3.5882 | 24.79 | 2 | 64.3 | 1.6 | 3.1 | 0.2 |
| 1 1 1 | 3.3571 | 26.53 | 4 | 318.6 | 69.8 | 31.0 | 30.5 |
| 1 1 −2 | 3.2806 | 27.16 | 4 | 104.7 | 7.2 | 6.9 | 1.4 |
| 2 1 −1 | 3.2472 | 27.44 | 4 | 144.0 | 13.3 | 17.6 | 9.2 |
| 0 1 2 | 3.0591 | 29.17 | 4 | 138.6 | 10.8 | 22.1 | 12.9 |
| 2 1 0 | 3.0230 | 29.53 | 4 | 107.0 | 6.3 | 3.9 | 0.4 |
| 2 1 −2 | 2.9487 | 30.29 | 4 | 369.7 | 70.9 | 37.8 | 35.2 |
| 1 0 −3 | 2.8115 | 31.80 | 2 | 444.3 | 46.1 | 73.9 | 61.3 |
| 3 0 −1 | 2.7563 | 32.46 | 2 | 223.8 | 11.2 | 49.4 | 26.4 |
| 2 0 −3 | 2.7461 | 32.58 | 2 | 150.6 | 5.0 | 22.7 | 5.5 |
| 3 0 −2 | 2.7135 | 32.98 | 2 | 7.1 | 0.0 | 14.9 | 2.3 |
| 0 2 0 | 2.5878 | 34.63 | 2 | 455.5 | 40.2 | 93.1 | 83.2 |
| 0 0 3 | 2.5282 | 35.48 | 2 | 229.9 | 9.7 | 16.0 | 2.3 |
| 1 1 2 | 2.5249 | 35.53 | 4 | 195.3 | 14.0 | 9.1 | 1.5 |
| 2 1 1 | 2.5095 | 35.75 | 4 | 251.1 | 22.8 | 17.2 | 5.4 |
| 3 0 0 | 2.4829 | 36.15 | 2 | 306.9 | 16.6 | 43.1 | 16.5 |
| 1 1 −3 | 2.4705 | 36.34 | 4 | 56.4 | 1.1 | 10.0 | 1.7 |
| 0 2 1 | 2.4492 | 36.66 | 4 | 14.7 | 0.1 | 12.1 | 2.5 |
| 1 2 0 | 2.4445 | 36.74 | 4 | 197.6 | 13.3 | 22.5 | 8.7 |
| 1 2 −1 | 2.4343 | 36.90 | 4 | 34.7 | 0.4 | 11.0 | 2.1 |
| 3 1 −1 | 2.4328 | 36.92 | 4 | 45.7 | 0.7 | 15.9 | 4.3 |
| 2 1 −3 | 2.4257 | 37.03 | 4 | 110.1 | 4.1 | 49.4 | 41.3 |
| 3 1 −2 | 2.4032 | 37.39 | 4 | 247.2 | 20.0 | 7.5 | 0.9 |
| 3 0 −3 | 2.3921 | 37.57 | 2 | 92.6 | 1.4 | 17.7 | 2.6 |
| 0 1 3 | 2.2717 | 39.64 | 4 | 12.5 | 0.0 | 20.0 | 6.0 |
| 3 1 0 | 2.2386 | 40.25 | 4 | 132.4 | 4.9 | 26.4 | 10.2 |
| 1 2 1 | 2.2320 | 40.38 | 4 | 58.4 | 0.9 | 17.1 | 4.3 |
| 1 2 −2 | 2.2091 | 40.82 | 4 | 40.1 | 0.4 | 23.7 | 8.0 |
| 2 0 2 | 2.2055 | 40.88 | 2 | 142.0 | 2.7 | 27.1 | 5.2 |
| 2 2 −1 | 2.1988 | 41.01 | 4 | 22.1 | 0.1 | 17.4 | 4.3 |
| 3 1 −3 | 2.1713 | 41.56 | 4 | 44.3 | 0.5 | 9.2 | 1.2 |
| 0 2 2 | 2.1376 | 42.24 | 4 | 45.9 | 0.5 | 8.8 | 1.0 |
| 2 2 0 | 2.1251 | 42.50 | 4 | 56.9 | 0.8 | 11.8 | 1.8 |
| 2 0 −4 | 2.1209 | 42.59 | 2 | 97.3 | 1.2 | 2.2 | 0.0 |
| 1 0 3 | 2.1203 | 42.61 | 2 | 13.7 | 0.0 | 17.0 | 1.9 |
| 2 2 −2 | 2.0988 | 43.06 | 4 | 55.3 | 0.7 | 11.8 | 1.8 |
| 3 0 1 | 2.0963 | 43.12 | 2 | 122.6 | 1.8 | 22.5 | 3.3 |
| 4 0 −2 | 2.0852 | 43.36 | 2 | 121.8 | 1.7 | 11.2 | 0.8 |
| 1 0 −4 | 2.0752 | 43.58 | 2 | 76.3 | 0.7 | 37.9 | 9.1 |
| 4 0 −1 | 2.0336 | 44.52 | 2 | 207.6 | 4.8 | 44.2 | 12.0 |
| 2 1 2 | 2.0289 | 44.62 | 4 | 8.9 | 0.0 | 11.0 | 1.5 |
| 4 0 −3 | 1.9883 | 45.59 | 2 | 232.9 | 5.7 | 15.9 | 1.5 |
| 1 1 3 | 1.9620 | 46.23 | 4 | 131.2 | 3.5 | 11.3 | 1.5 |
| 3 1 1 | 1.9429 | 46.71 | 4 | 52.6 | 0.6 | 9.7 | 1.1 |
| 4 1 −2 | 1.9340 | 46.94 | 4 | 17.0 | 0.1 | 16.1 | 2.9 |
| 1 2 2 | 1.9286 | 47.08 | 4 | 37.5 | 0.3 | 14.0 | 2.2 |
| 1 1 −4 | 1.9261 | 47.15 | 4 | 47.6 | 0.4 | 23.8 | 6.3 |
| 2 2 1 | 1.9217 | 47.26 | 4 | 40.3 | 0.3 | 14.5 | 2.3 |
| 1 2 −3 | 1.9040 | 47.73 | 4 | 370.8 | 26.1 | 78.7 | 67.2 |
| 4 1 −1 | 1.8927 | 48.03 | 4 | 76.6 | 1.1 | 15.2 | 2.5 |
| 3 2 −1 | 1.8866 | 48.20 | 4 | 186.8 | 6.5 | 34.4 | 12.6 |
| 2 2 −3 | 1.8832 | 48.29 | 4 | 133.7 | 3.3 | 10.1 | 1.1 |
| 3 2 −2 | 1.8726 | 48.58 | 4 | 14.7 | 0.0 | 22.3 | 5.2 |
| 3 1 −4 | 1.8705 | 48.64 | 4 | 64.7 | 0.8 | 22.4 | 5.3 |
| 4 0 0 | 1.8622 | 48.87 | 2 | 150.8 | 2.0 | 42.5 | 9.4 |
| 4 1 −3 | 1.8560 | 49.04 | 4 | 68.0 | 0.8 | 20.4 | 4.3 |
| 0 2 3 | 1.8085 | 50.42 | 4 | 203.4 | 6.9 | 6.3 | 0.4 |
| 4 0 −4 | 1.7941 | 50.85 | 2 | 235.0 | 4.5 | 56.2 | 15.4 |
| 3 2 0 | 1.7916 | 50.93 | 4 | 258.2 | 10.9 | 48.7 | 23.0 |
| 0 1 4 | 1.7804 | 51.27 | 4 | 213.5 | 7.4 | 31.3 | 9.4 |
| 3 2 −3 | 1.7565 | 52.02 | 4 | 83.3 | 1.1 | 6.7 | 0.4 |
| 2 0 3 | 1.7555 | 52.05 | 2 | 267.6 | 5.6 | 53.3 | 13.3 |
| 4 1 0 | 1.7522 | 52.16 | 4 | 84.2 | 1.1 | 7.3 | 0.5 |
| 2 0 −5 | 1.6981 | 53.95 | 2 | 53.9 | 0.2 | 17.7 | 1.4 |
| 1 3 0 | 1.6807 | 54.56 | 4 | 63.1 | 0.6 | 11.5 | 1.1 |
| 2 2 2 | 1.6786 | 54.63 | 4 | 126.1 | 2.2 | 17.2 | 2.6 |
| 1 3 −1 | 1.6774 | 54.67 | 4 | 87.1 | 1.1 | 9.7 | 0.8 |
| 5 0 −2 | 1.6661 | 55.07 | 2 | 170.0 | 2.0 | 32.9 | 4.6 |
| 2 1 3 | 1.6625 | 55.21 | 4 | 166.6 | 3.8 | 42.2 | 15.2 |
| 3 1 2 | 1.6552 | 55.47 | 4 | 94.2 | 1.2 | 31.0 | 8.1 |
| 5 0 −3 | 1.6502 | 55.65 | 2 | 77.5 | 0.4 | 33.3 | 4.7 |
| 4 0 1 | 1.6446 | 55.86 | 2 | 186.1 | 2.3 | 23.6 | 2.3 |
| 1 2 3 | 1.6401 | 56.03 | 4 | 17.9 | 0.0 | 24.9 | 5.2 |
| 3 2 1 | 1.6289 | 56.45 | 4 | 103.1 | 1.4 | 29.7 | 7.3 |
| 4 2 −2 | 1.6236 | 56.65 | 4 | 107.1 | 1.5 | 21.6 | 3.8 |
| 1 2 −4 | 1.6189 | 56.82 | 4 | 64.4 | 0.5 | 24.4 | 4.8 |
| 2 1 −5 | 1.6134 | 57.03 | 4 | 137.7 | 2.4 | 25.7 | 5.4 |
| 1 3 1 | 1.6067 | 57.30 | 4 | 242.5 | 7.4 | 37.5 | 11.3 |
| 5 0 −1 | 1.6054 | 57.35 | 2 | 76.2 | 0.4 | 18.7 | 1.4 |
| 4 2 −1 | 1.5989 | 57.60 | 4 | 176.3 | 3.8 | 47.4 | 18.0 |
| 1 3 −2 | 1.5980 | 57.64 | 4 | 87.8 | 1.0 | 13.5 | 1.4 |
| 2 3 −1 | 1.5941 | 57.79 | 4 | 110.0 | 1.5 | 19.4 | 3.0 |
| 3 1 −5 | 1.5925 | 57.86 | 4 | 330.8 | 13.4 | 51.9 | 21.3 |
| 1 1 4 | 1.5862 | 58.11 | 4 | 191.6 | 4.5 | 44.6 | 15.6 |
| 5 1 −2 | 1.5860 | 58.12 | 4 | 247.8 | 7.5 | 58.1 | 26.5 |
| 4 2 −3 | 1.5766 | 58.50 | 4 | 201.8 | 4.9 | 24.4 | 4.6 |
| 4 0 −5 | 1.5749 | 58.56 | 2 | 47.8 | 0.1 | 17.8 | 1.2 |
| 0 3 2 | 1.5704 | 58.75 | 4 | 102.5 | 1.2 | 19.3 | 2.9 |
| 4 1 1 | 1.5674 | 58.87 | 4 | 213.9 | 5.4 | 41.9 | 13.6 |
| 5 0 −4 | 1.5638 | 59.02 | 2 | 228.5 | 3.1 | 43.7 | 7.3 |
| 1 1 −5 | 1.5617 | 59.11 | 4 | 98.7 | 1.1 | 21.6 | 3.6 |
| 2 3 −2 | 1.5548 | 59.40 | 4 | 283.5 | 9.3 | 47.9 | 17.5 |
| 0 2 4 | 1.5295 | 60.48 | 4 | 42.5 | 0.2 | 13.9 | 1.4 |
| 4 2 0 | 1.5115 | 61.28 | 4 | 129.9 | 1.8 | 29.4 | 6.3 |
| 4 1 −5 | 1.5066 | 61.50 | 4 | 197.9 | 4.2 | 20.9 | 3.1 |
| 5 1 −4 | 1.4969 | 61.94 | 4 | 20.6 | 0.0 | 20.3 | 2.9 |
| 1 3 2 | 1.4817 | 62.65 | 4 | 153.2 | 2.4 | 15.9 | 1.8 |
| 2 3 1 | 1.4785 | 62.80 | 4 | 199.9 | 4.1 | 22.7 | 3.6 |
| 4 2 −4 | 1.4743 | 63.00 | 4 | 204.0 | 4.2 | 40.8 | 11.6 |
| 1 3 −3 | 1.4704 | 63.18 | 4 | 37.2 | 0.1 | 20.1 | 2.8 |
| 3 0 3 | 1.4703 | 63.19 | 2 | 167.7 | 1.4 | 28.9 | 2.9 |
| 3 3 −1 | 1.4623 | 63.57 | 4 | 31.2 | 0.1 | 20.9 | 3.0 |
| 2 3 −3 | 1.4608 | 63.65 | 4 | 73.5 | 0.5 | 35.2 | 8.5 |
| 3 3 −2 | 1.4558 | 63.89 | 4 | 201.8 | 4.0 | 13.9 | 1.3 |
| 0 1 5 | 1.4557 | 63.90 | 4 | 193.2 | 3.7 | 21.1 | 3.0 |
| 2 2 3 | 1.4528 | 64.04 | 4 | 231.7 | 5.3 | 57.7 | 22.7 |
| 3 2 2 | 1.4479 | 64.28 | 4 | 98.6 | 0.9 | 14.7 | 1.5 |
| 2 0 4 | 1.4462 | 64.37 | 2 | 64.2 | 0.2 | 24.0 | 1.9 |
| 0 3 3 | 1.4251 | 65.44 | 4 | 19.7 | 0.0 | 12.9 | 1.1 |
| 2 2 −5 | 1.4197 | 65.72 | 4 | 46.1 | 0.2 | 24.9 | 4.1 |
| 3 3 0 | 1.4167 | 65.87 | 4 | 98.3 | 0.9 | 23.5 | 3.6 |
| 3 1 3 | 1.4144 | 66.00 | 4 | 106.8 | 1.0 | 18.4 | 2.2 |
| 2 0 −6 | 1.4058 | 66.45 | 2 | 257.8 | 3.0 | 36.6 | 4.3 |
| 1 2 4 | 1.4011 | 66.71 | 4 | 68.7 | 0.4 | 18.1 | 2.1 |
| 5 2 −2 | 1.4008 | 66.72 | 4 | 150.9 | 2.0 | 23.1 | 3.4 |
| 3 3 −3 | 1.3992 | 66.81 | 4 | 41.1 | 0.2 | 18.1 | 2.1 |
| 5 2 −3 | 1.3914 | 67.23 | 4 | 68.4 | 0.4 | 22.3 | 3.2 |
| 6 0 −3 | 1.3901 | 67.30 | 2 | 54.2 | 0.1 | 20.4 | 1.3 |
| 4 2 1 | 1.3880 | 67.42 | 4 | 167.3 | 2.5 | 15.6 | 1.5 |
| 5 1 −5 | 1.3830 | 67.69 | 4 | 17.2 | 0.0 | 16.7 | 1.8 |
| 4 1 2 | 1.3826 | 67.72 | 4 | 43.8 | 0.2 | 13.5 | 1.1 |
| 4 0 −6 | 1.3730 | 68.25 | 2 | 81.6 | 0.3 | 25.6 | 2.0 |
| 3 1 −6 | 1.3639 | 68.77 | 4 | 54.6 | 0.3 | 34.4 | 7.3 |
| 2 3 2 | 1.3589 | 69.06 | 4 | 16.2 | 0.0 | 22.1 | 3.0 |
| 1 0 −6 | 1.3510 | 69.53 | 2 | 177.9 | 1.3 | 3.7 | 0.0 |
| 4 2 −5 | 1.3453 | 69.86 | 4 | 47.4 | 0.2 | 24.7 | 3.7 |

### Limits

As a test, six supercells were drawn from the harmonic phonons' own distribution of displacements, with zero-point motion. This is the rms force that the harmonic constants miss in them, as a share of the whole, at the first of 100, 300 and 600 K where it passes 40%. The test's supercell is smaller than the phonons', and has harmonic constants of its own. A large share need not shift an element's mean frequency much.

| T (K) | All atoms of F2 | H | O | K | Au | Pb |
| --- | --- | --- | --- | --- | --- | --- |
| 100 | 42% | 45% | 42% | 28% | 21% | 23% |

Texture, absorption, anomalous scattering and diffuse scattering are left out. Each ordering is periodic, so lines that come only from its order would be weaker, broader or absent in a disordered sample. With the force constants interpolated between the supercell's own wave vectors, F2 has imaginary modes down to 0.10i THz, which are left out of any sum that meets them. At q = (2/31, −1/31, 2/31) in the conventional cell's reciprocal axes, interpolation gives 0.10i THz, and a supercell that holds that wave vector gives 0.16 THz. So that mode is an artefact of the interpolation. In F2 42% of the rms force at 100 K isn't harmonic, so its values at that temperature and above are rough. No separate long-range electric term is added to the phonons, so the splitting of longitudinal from transverse optical modes is missing at Γ and rough near it. Ordinary hydrogen gives neutrons a large incoherent background, and the deuteride's strengths would differ.

## Local structure and the atoms' vibrations of polymorph F2

The phonons here are calculated in the learned interatomic potential that was used for the structure search.

Total scattering and X-ray absorption fine structure see distances between atoms, blurred by vibration. Neighbours tend to move together, so the blur is less than their separate motions would give. For two atoms joined by the unit vector d, the mean square relative displacement is σ² = d·U₁·d + d·U₂·d − 2⟨(d·u₁)(d·u₂)⟩, where U is an atom's own mean square displacement and the last term is summed over all the phonons with their phases.

Polymorph F2's values are those of ordering F2-1 (P2_1, 20 atoms) alone. It stands for 100% of the weight at 300 K, which is its own and that of any other orderings that weren't calculated and are assigned to it. It is periodic, so disorder among the sites isn't included.

### Polymorph F2

The phonons are the learned potential's, from a supercell of 2560 atoms and a mesh of 12×8×8 wave vectors. Distances are those of its static structure, with no thermal expansion.

#### Near contacts

Each row is a set of contacts that symmetry makes equal, in the first shell of its two elements. Two elements are listed if their shortest distance is within 1.25 times the larger of their nearest-neighbour distances. A shell ends at the widest gap in their distances that begins within 1.35 times the shortest. σ² is in Å². The last column is the share of the two atoms' separate motion at 300 K that their moving together removes.

| Pair | Length (Å) | In the primitive cell | σ² at 20 K | σ² at 100 K | σ² at 200 K | σ² at 300 K | σ² at 450 K | σ² at 600 K | Correlation |
| --- | --- | --- | --- | --- | --- | --- | --- | --- | --- |
| H–O | 0.977 | 2 | 0.0051 | 0.0051 | 0.0051 | 0.0051 | 0.0051 | 0.0051 | 89% |
| H–O | 0.978 | 2 | 0.0051 | 0.0051 | 0.0051 | 0.0051 | 0.0051 | 0.0051 | 92% |
| K–H | 2.647 | 2 | 0.0212 | 0.0226 | 0.0256 | 0.0293 | 0.0360 | 0.0436 | 45% |
| K–H | 2.712 | 2 | 0.0211 | 0.0222 | 0.0249 | 0.0284 | 0.0348 | 0.0421 | 45% |
| K–H | 2.988 | 2 | 0.0239 | 0.0286 | 0.0370 | 0.0462 | 0.0614 | 0.0776 | 22% |
| K–H | 3.017 | 2 | 0.0243 | 0.0278 | 0.0345 | 0.0421 | 0.0549 | 0.0687 | 30% |
| H–Au | 2.498 | 2 | 0.0120 | 0.0121 | 0.0124 | 0.0129 | 0.0141 | 0.0157 | 74% |
| H–Au | 2.827 | 2 | 0.0174 | 0.0198 | 0.0247 | 0.0304 | 0.0397 | 0.0496 | 42% |
| H–Au | 3.002 | 2 | 0.0136 | 0.0173 | 0.0227 | 0.0285 | 0.0376 | 0.0471 | 42% |
| H–Pb | 2.609 | 2 | 0.0145 | 0.0147 | 0.0153 | 0.0161 | 0.0181 | 0.0207 | 62% |
| H–Pb | 3.103 | 2 | 0.0204 | 0.0246 | 0.0311 | 0.0381 | 0.0496 | 0.0620 | 19% |
| K–O | 2.688 | 2 | 0.0064 | 0.0074 | 0.0106 | 0.0145 | 0.0208 | 0.0273 | 64% |
| K–O | 2.721 | 2 | 0.0067 | 0.0078 | 0.0113 | 0.0156 | 0.0225 | 0.0296 | 64% |
| K–O | 2.728 | 2 | 0.0080 | 0.0107 | 0.0171 | 0.0243 | 0.0355 | 0.0469 | 54% |
| K–O | 3.015 | 2 | 0.0119 | 0.0195 | 0.0342 | 0.0499 | 0.0739 | 0.0981 | 24% |
| K–O | 3.057 | 2 | 0.0106 | 0.0211 | 0.0380 | 0.0557 | 0.0826 | 0.1097 | 11% |
| K–O | 3.122 | 2 | 0.0110 | 0.0245 | 0.0450 | 0.0663 | 0.0985 | 0.1309 | −7% |
| K–O | 3.405 | 2 | 0.0117 | 0.0217 | 0.0389 | 0.0570 | 0.0846 | 0.1123 | 7% |
| Au–O | 2.006 | 2 | 0.0021 | 0.0021 | 0.0022 | 0.0025 | 0.0030 | 0.0037 | 94% |
| Au–O | 2.032 | 2 | 0.0023 | 0.0023 | 0.0025 | 0.0028 | 0.0036 | 0.0044 | 93% |
| Pb–O | 2.214 | 2 | 0.0029 | 0.0030 | 0.0035 | 0.0044 | 0.0059 | 0.0075 | 86% |
| Pb–O | 2.227 | 2 | 0.0030 | 0.0030 | 0.0035 | 0.0043 | 0.0058 | 0.0074 | 88% |
| Pb–O | 2.228 | 2 | 0.0031 | 0.0032 | 0.0038 | 0.0048 | 0.0065 | 0.0083 | 85% |
| Pb–O | 2.241 | 2 | 0.0031 | 0.0032 | 0.0039 | 0.0049 | 0.0066 | 0.0085 | 82% |
| Pb–O | 2.280 | 2 | 0.0034 | 0.0038 | 0.0049 | 0.0064 | 0.0089 | 0.0116 | 81% |
| Pb–O | 2.300 | 2 | 0.0035 | 0.0039 | 0.0050 | 0.0065 | 0.0090 | 0.0117 | 80% |

Where a shell is narrow, a measurement sees its thermal σ² and the static variance of its lengths added together. By kind, and split at any gap of over 0.2 Å, these are:

| Pair | Contacts in the primitive cell | Mean length (Å) | Static variance (Å²) | Thermal σ² at 20 K (Å²) | At 300 K | Range of lengths (Å) | Range of σ² at 300 K |
| --- | --- | --- | --- | --- | --- | --- | --- |
| H–O | 4 | 0.978 | 0.0000 | 0.0051 | 0.0051 | 0.977 to 0.978 | 0.0051 to 0.0051 |
| K–H from 2.65 Å | 4 | 2.679 | 0.0011 | 0.0211 | 0.0289 | 2.647 to 2.712 | 0.0284 to 0.0293 |
| K–H from 2.99 Å | 4 | 3.002 | 0.0002 | 0.0241 | 0.0442 | 2.988 to 3.017 | 0.0421 to 0.0462 |
| H–Au from 2.50 Å | 2 | 2.498 | 0.0000 | 0.0120 | 0.0129 | 2.498 to 2.498 | 0.0129 to 0.0129 |
| H–Au from 2.83 Å | 4 | 2.914 | 0.0077 | 0.0155 | 0.0295 | 2.827 to 3.002 | 0.0285 to 0.0304 |
| H–Pb from 2.61 Å | 2 | 2.609 | 0.0000 | 0.0145 | 0.0161 | 2.609 to 2.609 | 0.0161 to 0.0161 |
| H–Pb from 3.10 Å | 2 | 3.103 | 0.0000 | 0.0204 | 0.0381 | 3.103 to 3.103 | 0.0381 to 0.0381 |
| K–O from 2.69 Å | 6 | 2.712 | 0.0003 | 0.0070 | 0.0181 | 2.688 to 2.728 | 0.0145 to 0.0243 |
| K–O from 3.02 Å | 6 | 3.065 | 0.0019 | 0.0112 | 0.0573 | 3.015 to 3.122 | 0.0499 to 0.0663 |
| K–O from 3.40 Å | 2 | 3.405 | 0.0000 | 0.0117 | 0.0570 | 3.405 to 3.405 | 0.0570 to 0.0570 |
| Au–O | 4 | 2.019 | 0.0002 | 0.0022 | 0.0026 | 2.006 to 2.032 | 0.0025 to 0.0028 |
| Pb–O | 12 | 2.248 | 0.0010 | 0.0032 | 0.0052 | 2.214 to 2.300 | 0.0043 to 0.0065 |

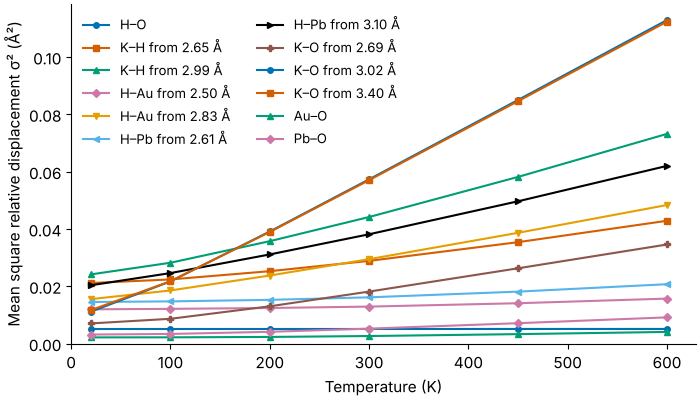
The mean σ² of each kind of near contact in F2. A stiff bond has a small value that rises slowly.

#### Pair distribution

Every pair within 13.5 Å adds a Gaussian of variance σ² at its distance. With ρᵢⱼ(r) the pairs of two elements per Å and per atom, each counted from both of its atoms, ρ the atoms per Å³ and w an element's weight, G(r) = Σ wᵢ·wⱼ·ρᵢⱼ(r)/(⟨w⟩²·r) − 4πr·ρ. Here ρ = 1/16.071. For X-rays w is taken as the atomic number, and for neutrons it is the natural element's scattering length in pymatgen's table. That length is negative for H, whose pairs with the other elements give negative peaks. At 300 K, in 1/Å²:

| r (Å) | X-rays | neutrons |
| --- | --- | --- |
| 1.20 | −0.94 | −0.95 |
| 1.30 | −1.02 | −1.02 |
| 1.40 | −1.09 | −1.11 |
| 1.50 | −1.17 | −1.23 |
| 1.60 | −1.25 | −1.44 |
| 1.70 | −1.33 | −1.71 |
| 1.80 | −1.40 | −1.93 |
| 1.90 | −1.39 | −1.71 |
| 2.00 | −0.53 | 1.15 |
| 2.10 | −0.98 | 0.33 |
| 2.20 | 0.12 | 4.64 |
| 2.30 | −0.29 | 3.38 |
| 2.40 | −1.53 | −1.03 |
| 2.50 | −1.84 | −2.23 |
| 2.60 | −1.86 | −2.01 |
| 2.70 | −1.86 | −1.39 |
| 2.80 | −1.85 | −0.96 |
| 2.90 | −1.72 | −0.51 |
| 3.00 | −1.09 | 0.36 |
| 3.10 | 0.55 | 1.36 |
| 3.20 | 2.34 | 1.79 |
| 3.30 | 2.75 | 1.33 |
| 3.40 | 3.15 | 1.17 |
| 3.50 | 4.32 | 1.92 |
| 3.60 | 5.24 | 2.76 |
| 3.70 | 5.12 | 2.90 |
| 3.80 | 3.41 | 2.00 |
| 3.90 | 1.15 | 0.84 |
| 4.00 | −0.19 | 0.43 |
| 4.10 | −0.98 | −0.21 |
| 4.20 | −1.68 | −1.07 |
| 4.30 | −2.16 | −1.73 |
| 4.40 | −2.47 | −2.45 |
| 4.50 | −2.69 | −3.02 |
| 4.60 | −2.78 | −3.09 |
| 4.70 | −2.70 | −2.75 |
| 4.80 | −2.35 | −2.18 |
| 4.90 | −1.57 | −1.29 |
| 5.00 | −0.40 | 0.06 |
| 5.10 | 0.69 | 1.55 |
| 5.20 | 1.06 | 2.24 |
| 5.30 | 0.56 | 1.54 |
| 5.40 | −0.20 | 0.19 |
| 5.50 | −0.72 | −0.73 |
| 5.60 | −1.16 | −1.16 |
| 5.70 | −1.51 | −1.35 |
| 5.80 | −1.48 | −1.32 |
| 5.90 | −0.89 | −0.94 |
| 6.00 | 0.37 | −0.12 |
| 6.10 | 2.10 | 1.04 |
| 6.20 | 3.62 | 2.19 |
| 6.30 | 3.99 | 2.72 |
| 6.40 | 2.72 | 2.18 |
| 6.50 | 0.77 | 1.01 |
| 6.60 | −0.61 | −0.09 |
| 6.70 | −1.29 | −0.92 |
| 6.80 | −1.70 | −1.61 |
| 6.90 | −2.17 | −2.16 |
| 7.00 | −2.66 | −2.31 |
| 7.10 | −2.85 | −1.97 |
| 7.20 | −2.50 | −1.38 |
| 7.30 | −1.64 | −0.94 |
| 7.40 | −0.55 | −0.74 |
| 7.50 | 0.34 | −0.65 |
| 7.60 | 0.58 | −0.58 |
| 7.70 | 0.19 | −0.50 |
| 7.80 | −0.12 | −0.29 |
| 7.90 | 0.30 | 0.17 |
| 8.00 | 1.41 | 0.89 |

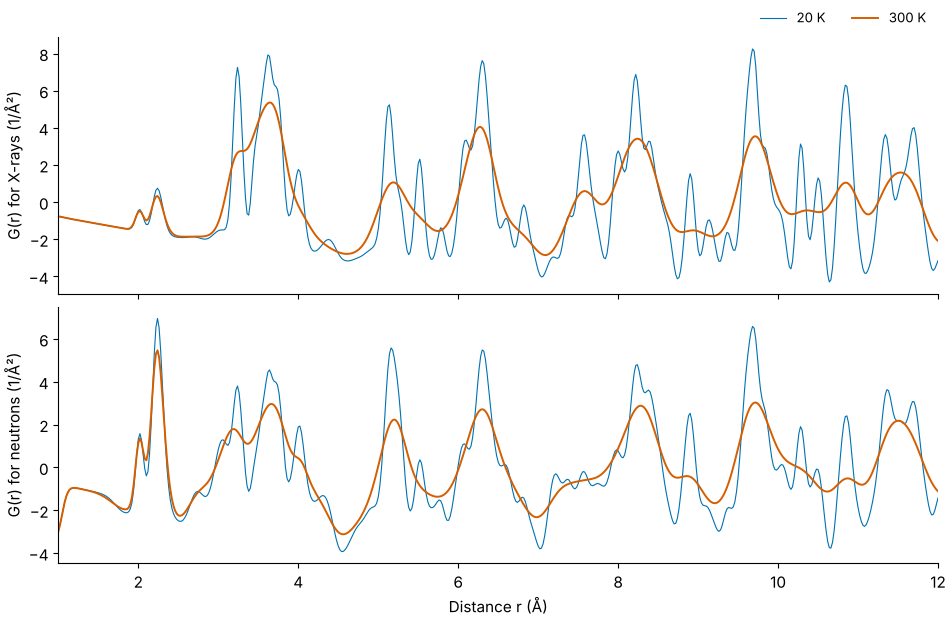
The reduced pair distribution function of F2 at 20 and 300 K, weighted for X-rays and for neutrons. The peaks' widths come from harmonic vibration alone, with no instrument's blur.

#### Kinetic energies and isotopes

An atom's kinetic energy K is half of its share of every mode's energy, and its mean force constant is its mass times its mean square angular frequency. K exceeds the classical 3kT/2 by an amount that, when hot, goes as the force constant over the mass, so among one element's sites the stiffest draws the heavy isotopes most. Modes too soft to count elsewhere are given their classical energy here. For a nominal isotope one unit heavier than the element's mean mass m, whether or not it has one, ln β = (K/kT − 3/2)/(m + 1), to first order in the mass. For the first site below at 300 K that is (162.501/25.852 − 1.5)/(1.01 + 1) = 2383.37×10⁻³. Between two phases at equilibrium the difference of their 1000 ln β is the vibrational part of the fractionation, per thousand. In the heaviest elements the nucleus's size matters more.

| Element | Atoms | Nearest neighbour (Å) | K at 20 K (meV) | K at 300 K | K at 600 K | Force constant (N/m) | 1000 ln β at 300 K | At 600 K |
| --- | --- | --- | --- | --- | --- | --- | --- | --- |
| H | 2 | 0.978 | 160.354 | 162.501 | 175.790 | 263 | 2383.37 | 946.18 |
| H | 2 | 0.977 | 160.265 | 162.321 | 175.628 | 264 | 2379.91 | 944.62 |
| O | 2 | 2.228 | 32.474 | 47.983 | 82.357 | 124 | 20.95 | 5.46 |
| O | 2 | 2.032 | 36.399 | 50.472 | 83.744 | 160 | 26.61 | 7.04 |
| O | 2 | 0.977 | 32.291 | 51.131 | 86.054 | 325 | 28.11 | 9.67 |
| O | 2 | 0.978 | 35.992 | 54.203 | 87.836 | 372 | 35.10 | 11.70 |
| K | 2 | 2.647 | 10.754 | 39.969 | 78.162 | 38 | 1.15 | 0.29 |
| Au | 2 | 2.006 | 8.520 | 40.074 | 78.240 | 218 | 0.25 | 0.07 |
| Pb | 2 | 2.227 | 8.338 | 39.710 | 78.034 | 158 | 0.17 | 0.04 |
| Pb | 2 | 2.214 | 8.554 | 39.734 | 78.045 | 162 | 0.18 | 0.05 |

### Limits

As a test, six supercells were drawn from the harmonic phonons' own distribution of displacements, with zero-point motion. This is the rms force that the harmonic constants miss in them, as a share of the whole, at the first of 100, 300 and 600 K where it passes 40%. The test's supercell is smaller than the phonons', and has harmonic constants of its own. A large share need not shift an element's mean frequency much.

| T (K) | All atoms of F2 | H | O | K | Au | Pb |
| --- | --- | --- | --- | --- | --- | --- |
| 100 | 42% | 45% | 42% | 28% | 21% | 23% |

The motion is harmonic, so the peaks are symmetric. These values have no error bar of their own. With the force constants interpolated between the supercell's own wave vectors, F2 has imaginary modes down to 0.10i THz, which are left out of any sum that meets them. At q = (2/31, −1/31, 2/31) in the conventional cell's reciprocal axes, interpolation gives 0.10i THz, and a supercell that holds that wave vector gives 0.16 THz. So that mode is an artefact of the interpolation. In F2 42% of the rms force at 100 K isn't harmonic, so its values at that temperature and above are rough. No separate long-range electric term is added to the phonons, so the splitting of longitudinal from transverse optical modes is missing at Γ and rough near it. A shell ends at the widest gap in its distances that begins within 1.35 times the shortest. For loose contacts a small change of structure can move that end far, so their counts and means can't be compared between polymorphs. The H–Au contacts stop at 3.002 Å, and the next is at 4.520 Å. The H–Pb contacts stop at 3.103 Å, and the next is at 3.768 Å. Hydrogen's ln β is rough, since it is first order in a mass that doubles.

## Optical properties of KH2Pb2AuO4 in polymorph F2

Values are for ordering F2-1 (P21) alone. It stands for 100% of this polymorph's weight at 300 K, which includes any orderings that have no DFT of their own.

#### Set-up

The cell has 20 atoms, and these vectors in Å, which fix the axes x, y and z and all fractional coordinates: a₁ = (5.1395, -0.0012, -0.0021); a₂ = (0.0012, 8.2534, 0.0637); a₃ = (0.0033, 3.6401, 7.5780). The ground state is that of r²SCAN+rVV10 in VASP, at 600 eV on a 5×3×3 mesh, with 172 valence electrons.

```
       N       E                     dE             d eps       ncg     rms          rms(c)
DAV:   1    -0.420058517625E+03   -0.42006E+03   -0.74482E+00  7128   0.486E+01    0.167E+01
DAV:   2    -0.419435567802E+03    0.62295E+00   -0.13676E+00  7456   0.220E+01    0.605E+00
DAV:   3    -0.419454515293E+03   -0.18947E-01   -0.67093E-01  8392   0.846E+00    0.101E+00
DAV:   4    -0.419446819200E+03    0.76961E-02   -0.86167E-02  8480   0.393E+00    0.122E+00
DAV:   5    -0.419448473182E+03   -0.16540E-02   -0.19867E-02  8784   0.982E-01    0.172E-01
DAV:   6    -0.419448020355E+03    0.45283E-03   -0.22373E-03  7912   0.787E-01    0.646E-02
DAV:   7    -0.419448089058E+03   -0.68704E-04   -0.66122E-04  8000   0.195E-01    0.377E-02
DAV:   8    -0.419448082856E+03    0.62026E-05   -0.59679E-05  6688   0.138E-01    0.142E-02
DAV:   9    -0.419448083152E+03   -0.29615E-06   -0.85622E-06  3728   0.459E-02
   1 F= -.41944808E+03 E0= -.41944808E+03  d E =-.267101E-21
```

Its density was then held while many empty bands were found on other meshes. ε₂ is the sum of the squared dipoles of all the vertical transitions at each energy, broadened by Gaussians of 0.1 eV, since tetrahedra need too much memory in so large a cell. This treats electrons and holes as independent, so it has no excitons, no local fields and no transitions that need a phonon. These are the optical run's main settings.

```
ENCUT = 600
NBANDS = 189
ISMEAR = 0
SIGMA = 0.1
METAGGA = R2SCAN
LUSE_VDW = True
BPARAM = 11.95
CPARAM = 0.0093
ICHARG = 11
LOPTICS = True
OMEGAMAX = 120
NEDOS = 12001
CSHIFT = 1e-06
```

#### Convergence

Both meshes are moved off Γ by half a step, along each axis that has more than one point. A point that lies right on a light band's edge gives that edge too much weight. Here the edge isn't at Γ, so the mesh whose least direct gap is nearer the true one may overshoot, and the other fall short.

On the 6×4×4 mesh VASP's real part begins with the static tensor:

```
  frequency dependent      REAL DIELECTRIC FUNCTION (independent particle, no local field effects) density-density
     E(ev)        X           Y           Z
    0.000000    5.077725    5.003179    5.261151
```

On the 8×5×5 mesh VASP's real part begins with the static tensor:

```
  frequency dependent      REAL DIELECTRIC FUNCTION (independent particle, no local field effects) density-density
     E(ev)        X           Y           Z
    0.000000    5.078189    5.002954    5.260685
```

| Mesh | Distinct points | Bands | Complete to (eV) | Least direct gap (eV) | ε₁(0) along x | Along y | Along z | Mean |
| --- | --- | --- | --- | --- | --- | --- | --- | --- |
| 6×4×4 | 48 | 192 | 25.46 | 2.769 | 5.077 | 5.003 | 5.260 | 5.113 |
| 8×5×5 | 100 | 192 | 25.33 | 2.753 | 5.077 | 5.002 | 5.260 | 5.113 |

A run is complete up to its top band's lowest level, measured from the valence top. VASP rounds the number of bands up to suit its processors, so two meshes can have unlike numbers. The finer mesh is the one used from here on. As a check, the static limit was also summed directly from the dipoles at the mesh's points, as ε = 1 + (8π e²/V) Σ w r²/ΔE, where r² is the squared dipole as a mean over x, y and z, with e² = 14.400 eV Å, V = 320.25 Å³ and w each point's weight with its spins. That gives 5.113, against 5.114 from VASP. Up to 23 eV, where both runs are complete, this sum is 4.964 on the coarser mesh and 4.964 on the finer. The table shows how this sum and the oscillator strengths build up with the transitions' energy.

| Up to (eV) | ε₁(0) so far | Electrons' worth of strength |
| --- | --- | --- |
| 3 | 1.169 | 0.33 |
| 4 | 1.885 | 2.40 |
| 5 | 2.646 | 5.97 |
| 6 | 3.205 | 9.88 |
| 7 | 3.657 | 14.28 |
| 8 | 3.936 | 17.90 |
| 9 | 4.119 | 20.96 |
| 10 | 4.259 | 23.89 |
| 12 | 4.482 | 30.08 |
| 14 | 4.619 | 35.41 |
| 16 | 4.720 | 40.67 |
| 18 | 4.790 | 45.38 |
| 20 | 4.854 | 50.75 |
| 22 | 4.922 | 57.71 |
| 24 | 4.993 | 66.36 |
| 26 | 5.030 | 71.67 |
| 28 | 5.052 | 75.42 |
| 30 | 5.063 | 77.58 |
| all | 5.113 | 94.20 |

A complete set of bands would give about the cell's 172 electrons, so 78 are missing, all in transitions above 25.33 eV. One electron's strength at the energy ΔE adds (4π e² ħ²/mV)/ΔE² = 4.31 eV²/ΔE² to the static permittivity. So the permittivity here is too low, by at most 78 × 4.31/25.33² = 0.52, and by less as far as those transitions lie higher.

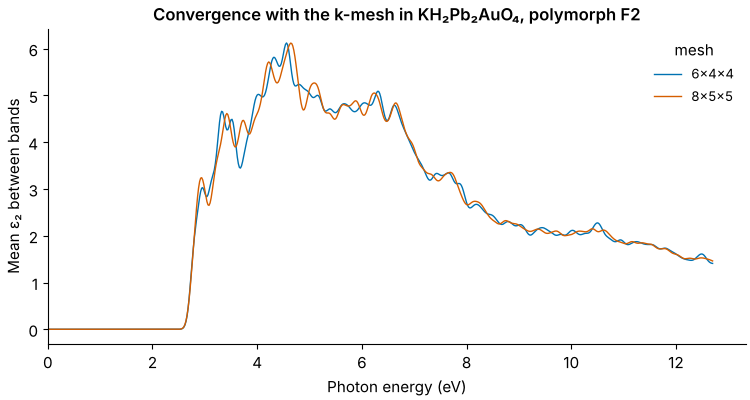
The mean ε₂ of transitions between bands on each k-mesh, as calculated, with no shift and no further smoothing.

#### The gap

The band edges were sought on the finer mesh and in a further run at the held density, at Γ and at the band edges' own points. These are VASP's levels in eV round the gap, where the edges and the least direct gap lie.

```
 k-point     2 :       0.0000   -0.5000   -0.5000
  band No.  band energies     occupation
     85       1.6051      2.00000
     86       2.3744      2.00000
     87       5.5134      0.00000
     88       5.9760      0.00000
 k-point     3 :       0.5000    0.0000    0.0000
  band No.  band energies     occupation
     85       1.9533      2.00000
     86       1.9535      2.00000
     87       4.6543      0.00000
     88       4.6553      0.00000
```

So r²SCAN+rVV10 has the valence top at (0, -0.5, -0.5) and the conduction bottom at (0.5, 0, 0), and its gap is 4.6543 − 2.3744 = 2.280 eV. The least direct gap is 2.701 eV, at (0.5, 0, 0).

A semilocal functional tends to make gaps too narrow, so the levels were calculated again in the hybrid HSE06. A gap needs fewer k-points than a spectrum does. It was run at 500 eV on a 3×2×2 mesh, with the band edges' own points added at no weight where the mesh lacks them. r²SCAN was run first with the same settings and no rVV10, to give the starting orbitals and a gap to compare with.

```
 k-point     7 :       0.0000    0.5000    0.5000
  band No.  band energies     occupation
     85       1.6309      2.00000
     86       2.3970      2.00000
     87       5.5892      0.00000
     88       6.0373      0.00000
 k-point     9 :       0.5000    0.0000    0.0000
  band No.  band energies     occupation
     85       1.9784      2.00000
     86       1.9787      2.00000
     87       4.7182      0.00000
     88       4.7192      0.00000
```

Its gap is 4.7182 − 2.3970 = 2.321 eV, and its least direct gap among these few points 2.740 eV. The hybrid then took these settings and cycles.

```
ENCUT = 500
NBANDS = 96
GGA = PE
LHFCALC = True
HFSCREEN = 0.20787
PRECFOCK = Fast
```

```
       N       E                     dE             d eps       ncg     rms          rms(c)
DAV:   1    -0.118565069888E+03   -0.11857E+03   -0.10594E+01  2576   0.487E+01    0.712E+00
DAV:   2    -0.118503202660E+03    0.61867E-01   -0.61283E-01  2880   0.814E+00    0.559E+00
DAV:   3    -0.118409741479E+03    0.93461E-01   -0.14239E-01  2592   0.578E+00    0.421E+00
DAV:   4    -0.118377575888E+03    0.32166E-01   -0.59040E-02  2976   0.341E+00    0.310E+00
DAV:   5    -0.118366367901E+03    0.11208E-01   -0.17966E-02  2400   0.185E+00    0.231E+00
DAV:   6    -0.118362280459E+03    0.40874E-02   -0.61698E-03  2224   0.106E+00    0.174E+00
DAV:   7    -0.118360777190E+03    0.15033E-02   -0.23626E-03  1888   0.630E-01    0.131E+00
DAV:   8    -0.118360186644E+03    0.59055E-03   -0.10379E-03  1808   0.415E-01    0.997E-01
DAV:   9    -0.118359930623E+03    0.25602E-03   -0.30952E-04  1296   0.269E-01    0.757E-01
DAV:  10    -0.118359811207E+03    0.11942E-03   -0.21008E-04  1296   0.189E-01
   1 F= -.11835981E+03 E0= -.11835981E+03  d E =-.213592E-78
```

These are its levels at every point that was run.

```
 k-point     1 :       0.0000    0.0000    0.0000
  band No.  band energies     occupation
     85       1.3293      2.00000
     86       1.6441      2.00000
     87       5.7367      0.00000
     88       5.8770      0.00000
 k-point     2 :       0.3333    0.0000    0.0000
  band No.  band energies     occupation
     85       1.3814      2.00000
     86       1.6186      2.00000
     87       5.0220      0.00000
     88       5.1692      0.00000
 k-point     3 :       0.0000    0.5000    0.0000
  band No.  band energies     occupation
     85       1.4662      2.00000
     86       1.6029      2.00000
     87       5.6547      0.00000
     88       5.7925      0.00000
 k-point     4 :       0.3333    0.5000    0.0000
  band No.  band energies     occupation
     85       1.2767      2.00000
     86       1.5348      2.00000
     87       5.0948      0.00000
     88       5.3275      0.00000
 k-point     5 :       0.0000    0.0000    0.5000
  band No.  band energies     occupation
     85       1.2507      2.00000
     86       1.6200      2.00000
     87       5.6926      0.00000
     88       6.2276      0.00000
 k-point     6 :       0.3333    0.0000    0.5000
  band No.  band energies     occupation
     85       1.1104      2.00000
     86       1.1713      2.00000
     87       4.8595      0.00000
     88       5.2654      0.00000
 k-point     7 :       0.0000    0.5000    0.5000
  band No.  band energies     occupation
     85       1.0009      2.00000
     86       2.0240      2.00000
     87       5.8552      0.00000
     88       6.1660      0.00000
 k-point     8 :       0.3333    0.5000    0.5000
  band No.  band energies     occupation
     85       0.9989      2.00000
     86       1.4689      2.00000
     87       4.9747      0.00000
     88       5.7199      0.00000
 k-point     9 :       0.5000    0.0000    0.0000
  band No.  band energies     occupation
     85       1.5557      2.00000
     86       1.5560      2.00000
     87       4.7919      0.00000
     88       4.7929      0.00000
```

The valence top lies at (0, 0.5, 0.5) and the conduction bottom at (0.5, 0, 0), so the gap is 4.7919 − 2.0240 = 2.768 eV. Among these points the least direct gap is 3.236 eV, at (0.5, 0, 0). At the same settings the hybrid thus changes the gap by +0.447 eV. Those settings, with no rVV10, a lower cutoff and fewer points, take the gap from r²SCAN+rVV10's 2.280 to 2.321 eV, which no error bar here covers. Against the gap of the spectrum's own bands, HSE06's lies 2.7679 − 2.2799 = 0.4880 eV higher. Moving all their empty levels up by that puts their least direct gap at 2.701 + 0.488 = 3.19 eV.

For an error bar both were run again on a 2×2×2 mesh. First r²SCAN, then HSE06:

```
 k-point     7 :       0.0000    0.5000    0.5000
  band No.  band energies     occupation
     85       1.6270      2.00000
     86       2.3926      2.00000
     87       5.5867      0.00000
     88       6.0339      0.00000
 k-point     2 :       0.5000    0.0000    0.0000
  band No.  band energies     occupation
     85       1.9732      2.00000
     86       1.9735      2.00000
     87       4.7165      0.00000
     88       4.7175      0.00000
```

```
 k-point     7 :       0.0000    0.5000    0.5000
  band No.  band energies     occupation
     85       0.9947      2.00000
     86       2.0175      2.00000
     87       5.8529      0.00000
     88       6.1642      0.00000
 k-point     2 :       0.5000    0.0000    0.0000
  band No.  band energies     occupation
     85       1.5440      2.00000
     86       1.5443      2.00000
     87       4.7943      0.00000
     88       4.7953      0.00000
```

Here the gaps are 4.7165 − 2.3926 = 2.324 eV and 4.7943 − 2.0175 = 2.777 eV, so the hybrid's change is +0.453 eV. HSE06's gaps on the two meshes differ by |2.7679 − 2.7768| = 0.0089 eV.

Heavy atoms' orbitals make up part of the band edges, so r²SCAN was also run with spinors and spin–orbit coupling, self-consistently on a 3×2×2 mesh with the band edges' own points added. Without the coupling it gave edges that are already printed above. These are the edges with it, where each level holds one electron.

```
 k-point    10 :       0.0000    0.5000    0.5000
  band No.  band energies     occupation
    169       1.6790      1.00000
    170       1.6790      1.00000
    171       2.3801      1.00000
    172       2.3801      1.00000
    173       5.5232      0.00000
    174       5.5232      0.00000
    175       5.6434      0.00000
    176       5.6434      0.00000
 k-point    13 :       0.5000    0.0000    0.0000
  band No.  band energies     occupation
    169       1.9687      1.00000
    170       1.9687      1.00000
    171       2.0240      1.00000
    172       2.0240      1.00000
    173       4.5554      0.00000
    174       4.5554      0.00000
    175       4.6506      0.00000
    176       4.6506      0.00000
```

The gap goes from 4.7182 − 2.3970 = 2.321 eV to 4.5554 − 2.3801 = 2.175 eV, a change of -0.146 eV. Added to HSE06's gap, that gives 2.62 eV. The spectrum below leaves the coupling out.

#### Which transitions are allowed

A transition's oscillator strength along an axis is f = ΔE |r|² / (ħ²/2m), with r the dipole between its two states, read from VASP's file WAVEDER. It is added up over degenerate levels, for one spin. ħ²/2m is 3.810 eV Å². Here and below, physical constants are CODATA's. V1 is the highest filled band and C1 the lowest empty one. Here a transition counts as allowed if f reaches 0.05 along some axis, as forbidden if it stays under 0.001, and as weak in between. These are the lowest at the points of the further run, among those from at most the 11 highest filled bands to at most the 7 lowest empty ones, with r²SCAN+rVV10's own energies.

At (0.438, 0.1, 0.1):

| ΔE (eV) | From | To | r² along x, y, z (Å²) | f along x | f along y | f along z | Kind |
| --- | --- | --- | --- | --- | --- | --- | --- |
| 2.753 | V1 (O p 43%, Au d 21% and Pb s 20%) | C1 (Pb p 46%, O p 19% and Au p 12%) | 0.6130, 1.1703, 1.4355 | 0.4430 | 0.8457 | 1.0373 | allowed |
| 2.862 | V2 (O p 46%, Au d 20% and Pb s 19%) | C1 (Pb p 46%, O p 19% and Au p 12%) | 0.2991, 0.0691, 0.0734 | 0.2246 | 0.0519 | 0.0551 | allowed |
| 2.875 | V1 (O p 43%, Au d 21% and Pb s 20%) | C2 (Pb p 44%, O p 21% and Au p 12%) | 0.2746, 0.0867, 0.1341 | 0.2072 | 0.0654 | 0.1012 | allowed |
| 2.984 | V2 (O p 46%, Au d 20% and Pb s 19%) | C2 (Pb p 44%, O p 21% and Au p 12%) | 0.3701, 0.8323, 0.8869 | 0.2898 | 0.6518 | 0.6945 | allowed |
| 3.242 | V3 (O p 51% and Au d 34%) | C1 (Pb p 46%, O p 19% and Au p 12%) | 0.0031, 0.0015, 0.0093 | 0.0027 | 0.0013 | 0.0079 | weak |
| 3.257 | V4 (O p 50% and Au d 37%) | C1 (Pb p 46%, O p 19% and Au p 12%) | 0.0057, 0.0115, 0.0088 | 0.0049 | 0.0098 | 0.0075 | weak |
| 3.364 | V3 (O p 51% and Au d 34%) | C2 (Pb p 44%, O p 21% and Au p 12%) | 0.0013, 0.0082, 0.0193 | 0.0012 | 0.0073 | 0.0171 | weak |
| 3.379 | V4 (O p 50% and Au d 37%) | C2 (Pb p 44%, O p 21% and Au p 12%) | 0.0232, 0.0022, 0.0019 | 0.0206 | 0.0019 | 0.0017 | weak |
| 3.477 | V5 (O p 58% and Au d 27%) | C1 (Pb p 46%, O p 19% and Au p 12%) | 0.1290, 0.2228, 0.0759 | 0.1177 | 0.2033 | 0.0693 | allowed |
| 3.545 | V6 (O p 55% and Au d 31%) | C1 (Pb p 46%, O p 19% and Au p 12%) | 0.0719, 0.0250, 0.0499 | 0.0669 | 0.0232 | 0.0465 | allowed |
| 3.600 | V5 (O p 58% and Au d 27%) | C2 (Pb p 44%, O p 21% and Au p 12%) | 0.1287, 0.0205, 0.0106 | 0.1216 | 0.0194 | 0.0100 | allowed |
| 3.622 | V1 (O p 43%, Au d 21% and Pb s 20%) | C3 (Pb p 35%, O p 24% and Pb s 11%) | 0.1076, 0.0116, 0.1107 | 0.1022 | 0.0110 | 0.1052 | allowed |

At (0, -0.5, -0.5):

| ΔE (eV) | From | To | r² along x, y, z (Å²) | f along x | f along y | f along z | Kind |
| --- | --- | --- | --- | --- | --- | --- | --- |
| 3.139 | V1 (O p 53%, Pb s 23% and Au d 13%) | C1 (Au d 31%, O p 30% and Pb p 13%) | 0.0000, 0.2759, 0.1532 | 0.0000 | 0.2273 | 0.1262 | allowed |
| 3.602 | V1 (O p 53%, Pb s 23% and Au d 13%) | C2 (Pb p 40%, O p 30% and Au p 15%) | 0.0000, 0.0122, 0.1123 | 0.0000 | 0.0116 | 0.1061 | allowed |
| 3.727 | V1 (O p 53%, Pb s 23% and Au d 13%) | C3 (Pb p 36% and O p 27%) | 0.0139, 0.0000, 0.0000 | 0.0136 | 0.0000 | 0.0000 | weak |
| 3.908 | V2 (O p 50% and Au d 38%) | C1 (Au d 31%, O p 30% and Pb p 13%) | 0.0030, 0.0000, 0.0000 | 0.0031 | 0.0000 | 0.0000 | weak |
| 4.006 | V1 (O p 53%, Pb s 23% and Au d 13%) | C4 (Pb p 29%, O p 25%, Au d 20% and Pb s 12%) | 0.3332, 0.0000, 0.0000 | 0.3503 | 0.0000 | 0.0000 | allowed |
| 4.036 | V3 (O p 57%, Au d 17% and Pb s 15%) | C1 (Au d 31%, O p 30% and Pb p 13%) | 0.0030, 0.0000, 0.0000 | 0.0031 | 0.0000 | 0.0000 | weak |
| 4.195 | V1 (O p 53%, Pb s 23% and Au d 13%) | C5 (Pb p 38%, O p 18% and Au p 14%) | 0.0000, 0.1354, 1.1037 | 0.0000 | 0.1490 | 1.2154 | allowed |
| 4.267 | V4 (Au d 48% and O p 45%) | C1 (Au d 31%, O p 30% and Pb p 13%) | 0.0000, 0.1169, 0.0587 | 0.0000 | 0.1309 | 0.0657 | allowed |
| 4.371 | V2 (O p 50% and Au d 38%) | C2 (Pb p 40%, O p 30% and Au p 15%) | 0.0111, 0.0000, 0.0000 | 0.0127 | 0.0000 | 0.0000 | weak |
| 4.497 | V2 (O p 50% and Au d 38%) | C3 (Pb p 36% and O p 27%) | 0.0000, 0.1781, 0.0498 | 0.0000 | 0.2102 | 0.0588 | allowed |
| 4.498 | V3 (O p 57%, Au d 17% and Pb s 15%) | C2 (Pb p 40%, O p 30% and Au p 15%) | 0.4734, 0.0000, 0.0000 | 0.5589 | 0.0000 | 0.0000 | allowed |
| 4.563 | V5 (O p 44% and Au d 42%) | C1 (Au d 31%, O p 30% and Pb p 13%) | 0.0334, 0.0000, 0.0000 | 0.0399 | 0.0000 | 0.0000 | weak |

At (0.5, 0, 0):

| ΔE (eV) | From | To | r² along x, y, z (Å²) | f along x | f along y | f along z | Kind |
| --- | --- | --- | --- | --- | --- | --- | --- |
| 2.701 | V1+2 (O p 43%, Au d 21% and Pb s 20%) | C1+2 (Pb p 48%, O p 18% and Au p 12%) | 2.1898, 2.6975, 3.6967 | 1.5527 | 1.9126 | 2.6211 | allowed |
| 3.205 | V3+4 (O p 50% and Au d 36%) | C1+2 (Pb p 48%, O p 18% and Au p 12%) | 0.0092, 0.0113, 0.0647 | 0.0078 | 0.0095 | 0.0545 | allowed |
| 3.448 | V5+6 (O p 56% and Au d 29%) | C1+2 (Pb p 48%, O p 18% and Au p 12%) | 0.3881, 0.4792, 0.4816 | 0.3512 | 0.4337 | 0.4358 | allowed |
| 3.713 | V7+8 (O p 66% and Au d 21%) | C1+2 (Pb p 48%, O p 18% and Au p 12%) | 0.6163, 0.0660, 0.4644 | 0.6007 | 0.0643 | 0.4526 | allowed |
| 3.921 | V1+2 (O p 43%, Au d 21% and Pb s 20%) | C3+4 (Pb p 31%, O p 26% and Pb s 18%) | 0.6480, 0.0615, 0.6222 | 0.6669 | 0.0633 | 0.6403 | allowed |
| 4.085 | V1+2 (O p 43%, Au d 21% and Pb s 20%) | C5+6 (O p 33%, Pb p 25% and Au d 19%) | 0.0271, 0.0086, 0.0957 | 0.0290 | 0.0092 | 0.1026 | allowed |
| 4.224 | V9+10 (O p 53% and Au d 31%) | C1+2 (Pb p 48%, O p 18% and Au p 12%) | 0.2991, 0.8080, 0.1725 | 0.3316 | 0.8958 | 0.1913 | allowed |
| 4.425 | V3+4 (O p 50% and Au d 36%) | C3+4 (Pb p 31%, O p 26% and Pb s 18%) | 0.0212, 0.0937, 0.0645 | 0.0246 | 0.1088 | 0.0749 | allowed |
| 4.589 | V3+4 (O p 50% and Au d 36%) | C5+6 (O p 33%, Pb p 25% and Au d 19%) | 0.3190, 0.1509, 0.0369 | 0.3843 | 0.1818 | 0.0445 | allowed |
| 4.667 | V5+6 (O p 56% and Au d 29%) | C3+4 (Pb p 31%, O p 26% and Pb s 18%) | 0.5039, 0.0494, 0.1602 | 0.6173 | 0.0605 | 0.1962 | allowed |
| 4.832 | V5+6 (O p 56% and Au d 29%) | C5+6 (O p 33%, Pb p 25% and Au d 19%) | 0.4371, 0.0436, 0.2576 | 0.5543 | 0.0553 | 0.3266 | allowed |
| 4.933 | V7+8 (O p 66% and Au d 21%) | C3+4 (Pb p 31%, O p 26% and Pb s 18%) | 0.4115, 0.1648, 0.1077 | 0.5328 | 0.2134 | 0.1395 | allowed |

At Γ:

| ΔE (eV) | From | To | r² along x, y, z (Å²) | f along x | f along y | f along z | Kind |
| --- | --- | --- | --- | --- | --- | --- | --- |
| 3.527 | V1 (O p 41%, Au d 26% and Pb s 14%) | C1 (Pb p 39%, O p 21% and Pb s 14%) | 0.0027, 0.0000, 0.0000 | 0.0025 | 0.0000 | 0.0000 | weak |
| 3.566 | V1 (O p 41%, Au d 26% and Pb s 14%) | C2 (Au d 29%, O p 28% and Pb p 26%) | 0.0000, 0.8507, 0.1545 | 0.0000 | 0.7963 | 0.1446 | allowed |
| 3.709 | V2 (O p 58%, Au d 20% and Pb s 13%) | C1 (Pb p 39%, O p 21% and Pb s 14%) | 0.0000, 0.0250, 0.0428 | 0.0000 | 0.0244 | 0.0417 | weak |
| 3.748 | V2 (O p 58%, Au d 20% and Pb s 13%) | C2 (Au d 29%, O p 28% and Pb p 26%) | 0.0048, 0.0000, 0.0000 | 0.0048 | 0.0000 | 0.0000 | weak |
| 3.945 | V1 (O p 41%, Au d 26% and Pb s 14%) | C3 (O p 27%, Au d 25%, O s 11% and Pb s 11%) | 0.0033, 0.0000, 0.0000 | 0.0034 | 0.0000 | 0.0000 | weak |
| 3.969 | V3 (O p 47%, Au d 26% and Pb s 16%) | C1 (Pb p 39%, O p 21% and Pb s 14%) | 0.0000, 0.4182, 1.7207 | 0.0000 | 0.4357 | 1.7925 | allowed |
| 3.976 | V4 (O p 52% and Au d 40%) | C1 (Pb p 39%, O p 21% and Pb s 14%) | 0.0336, 0.0000, 0.0000 | 0.0350 | 0.0000 | 0.0000 | weak |
| 4.008 | V3 (O p 47%, Au d 26% and Pb s 16%) | C2 (Au d 29%, O p 28% and Pb p 26%) | 0.0141, 0.0000, 0.0001 | 0.0148 | 0.0000 | 0.0001 | weak |
| 4.015 | V4 (O p 52% and Au d 40%) | C2 (Au d 29%, O p 28% and Pb p 26%) | 0.0000, 0.0001, 0.0004 | 0.0000 | 0.0001 | 0.0004 | forbidden |
| 4.105 | V1 (O p 41%, Au d 26% and Pb s 14%) | C4 (Pb p 40%, O p 28% and Au p 15%) | 0.0000, 0.3501, 0.1128 | 0.0000 | 0.3772 | 0.1216 | allowed |
| 4.126 | V2 (O p 58%, Au d 20% and Pb s 13%) | C3 (O p 27%, Au d 25%, O s 11% and Pb s 11%) | 0.0000, 0.0042, 0.2407 | 0.0000 | 0.0045 | 0.2606 | allowed |
| 4.287 | V2 (O p 58%, Au d 20% and Pb s 13%) | C4 (Pb p 40%, O p 28% and Au p 15%) | 0.5958, 0.0000, 0.0000 | 0.6703 | 0.0000 | 0.0000 | allowed |

The lowest transition, at (0.5, 0, 0), goes from O p 43%, Au d 21% and Pb s 20% to Pb p 48%, O p 18% and Au p 12%. It is allowed, with f = 2.621 along z.

#### The spectrum

These are rows of VASP's imaginary part, every 0.1 eV and then every 0.5, on the 8×5×5 mesh, from just under the gap, before any shift.

```
  frequency dependent IMAGINARY DIELECTRIC FUNCTION (independent particle, no local field effects) density-density
     E(ev)      X         Y         Z
    2.500000    0.000452    0.000967    0.001299
    2.600000    0.029179    0.064323    0.087013
    2.700000    0.320098    0.700339    0.958760
    2.800000    1.051559    2.076941    2.837907
    2.900000    1.873908    3.288173    4.294382
    3.000000    2.340928    2.931176    3.636457
    3.100000    2.544609    2.692820    2.889015
    3.200000    3.819076    3.265486    3.147460
    3.300000    5.094620    3.232449    3.595876
    3.400000    5.949291    3.360161    4.627301
    3.500000    4.977265    3.181192    4.548587
    3.600000    3.915985    2.801783    5.001915
    3.700000    4.602118    2.659348    5.944676
    3.800000    4.500220    2.500859    5.695391
    3.900000    4.391792    2.846579    5.688944
    4.000000    5.054326    3.094561    5.740290
    4.100000    5.548210    3.499620    6.070575
    4.200000    6.839937    3.595045    6.604122
    4.300000    6.717074    3.819376    5.953861
    4.400000    6.380840    4.345127    5.189110
    4.500000    6.259045    5.146664    5.578706
    4.600000    6.709485    5.340854    5.967186
    4.700000    6.370163    5.047462    6.509246
    4.800000    5.527947    4.563074    5.297879
    4.900000    4.962208    4.429901    4.624703
    5.000000    5.643111    4.775073    4.961370
    5.100000    6.301810    4.660540    4.865881
    5.200000    5.691271    4.464458    4.933289
    5.300000    4.970012    4.205312    4.780065
    5.400000    4.834332    4.191968    4.804415
    5.500000    4.411593    4.419629    4.622040
    5.600000    3.986553    5.273602    4.935516
    5.700000    3.895897    5.549611    4.963523
    5.800000    4.090539    5.468167    4.902928
    5.900000    3.817083    5.599295    5.175860
    6.000000    3.573569    5.610343    4.664280
    6.100000    3.652339    5.967054    4.451454
    6.200000    3.901678    6.807623    4.405096
    6.300000    3.957386    6.765923    4.232510
    6.400000    3.648132    6.013087    4.101802
    6.500000    3.462864    5.848722    4.069088
    6.600000    3.961981    6.027024    4.255831
    6.700000    3.856180    6.013822    4.339520
    6.800000    3.186756    5.726216    4.117415
    6.900000    3.161585    5.204476    3.820874
    7.000000    3.324650    4.742524    3.564227
    7.100000    3.141780    4.295421    3.207076
    7.200000    2.961802    4.048766    3.138314
    7.300000    2.881753    3.762172    3.348550
    7.400000    2.825113    3.503011    3.343521
    7.500000    2.939281    3.323059    3.279577
    7.600000    3.047858    3.313438    3.603182
    7.700000    3.088828    3.374204    3.624102
    7.800000    2.856922    3.364063    3.279564
    7.900000    2.504975    3.293455    2.803126
    8.000000    2.289501    3.014218    2.674634
    8.100000    2.284907    3.131356    2.709845
    8.200000    2.217951    3.245312    2.706608
    8.300000    2.144649    3.251772    2.543085
    8.400000    2.178109    3.038579    2.187197
    8.500000    2.140637    2.862428    1.985027
    8.600000    1.985392    2.858656    1.933503
    8.700000    2.002984    2.883910    2.004251
    8.800000    1.942333    2.932370    2.033413
    8.900000    1.792862    2.889587    2.130310
    9.000000    1.678874    2.810697    2.163340
    9.100000    1.610894    2.674670    2.156435
    9.200000    1.665051    2.476727    2.133714
    9.300000    1.793801    2.422988    2.163672
    9.400000    1.968907    2.381525    2.072367
    9.500000    1.959183    2.312616    1.912111
    9.600000    2.003199    2.243666    1.936452
    9.700000    2.065041    2.194481    2.036458
    9.800000    1.926491    2.160596    2.048246
    9.900000    1.860450    2.169183    1.985508
   10.000000    2.003875    2.160876    1.920400
   10.100000    2.116051    2.168553    1.964538
   10.200000    2.145992    2.176876    1.948189
   10.300000    2.086248    2.298866    1.882248
   10.400000    2.014280    2.516958    1.908397
   10.500000    2.041576    2.421612    1.815571
   10.600000    2.150410    2.442382    1.765728
   10.700000    2.049258    2.414141    1.717679
   10.800000    1.841156    2.282706    1.714358
   10.900000    1.787599    2.132519    1.716578
   11.000000    1.843483    1.998500    1.677231
   11.100000    1.862121    1.971375    1.710778
   11.200000    1.861434    1.964582    1.764481
   11.300000    1.899312    1.921657    1.705025
   11.400000    1.960900    1.886702    1.669879
   11.500000    1.990834    1.875804    1.602310
   11.600000    1.974392    1.782084    1.537886
   11.700000    2.020884    1.686908    1.449133
   11.800000    2.032291    1.668159    1.476866
   11.900000    2.013484    1.528502    1.412245
   12.000000    1.935910    1.487214    1.375589
   12.100000    1.854534    1.457909    1.332241
   12.200000    1.830051    1.402372    1.307992
   12.300000    1.840217    1.388030    1.310721
   12.400000    1.793647    1.410458    1.323305
   12.500000    1.708311    1.458297    1.411629
   12.600000    1.606740    1.391681    1.506910
   12.700000    1.529733    1.386633    1.467672
   13.000000    1.526408    1.273149    1.357512
   13.500000    1.391991    1.148025    1.317471
   14.000000    1.405574    1.028436    1.224300
   14.500000    1.422163    0.939322    1.312596
   15.000000    1.390972    0.929799    1.387488
   15.500000    1.221784    0.905495    1.344576
   16.000000    1.258599    0.901491    1.178985
   16.500000    1.069347    0.880432    1.090685
   17.000000    0.905124    0.847494    0.967417
   17.500000    0.890182    0.768126    0.833719
   18.000000    0.921523    0.811261    0.859525
   18.500000    0.961453    1.024909    0.906209
   19.000000    1.006043    0.966817    0.822009
   19.500000    1.021863    0.892747    0.976599
   20.000000    1.039459    0.984356    1.181584
   20.500000    0.933269    0.833159    1.145844
   21.000000    1.060333    0.951032    1.178605
   21.500000    1.082962    1.276049    1.145587
   22.000000    1.196633    1.665560    1.301599
   22.500000    1.523276    2.073446    1.380783
   23.000000    1.357403    1.304765    1.155331
   23.500000    1.248141    1.087598    1.114749
   24.000000    0.843354    0.812694    0.848480
   24.500000    0.689645    0.645060    0.683256
```

Every transition under 30 eV was moved up by the 0.488 eV that brings the gap to HSE06's, with its dipole kept, and ε₁ was found again. That takes the mean static permittivity from 5.11 to 4.79, with principal values from 4.48 to 5.13.

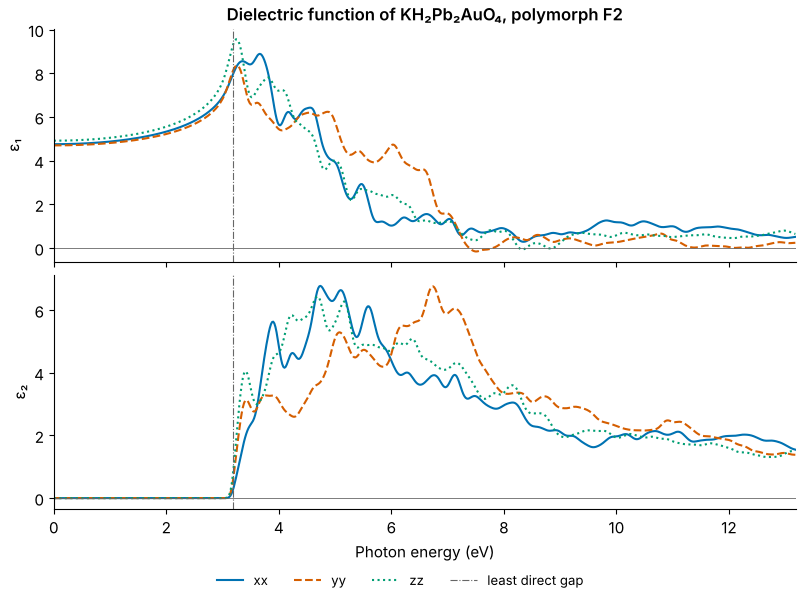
The real (top) and imaginary (bottom) diagonal parts of the dielectric tensor from independent transitions in r²SCAN+rVV10, moved up by 0.49 eV to HSE06's gap, smoothed by 0.05 eV.

The table gives the tensor that results, in the axes above, each value as a mean over 0.02 eV. The complex index is n + ik = √ε, the absorption coefficient is α = 4πk/λ, and the reflectance face on is |(√ε − 1)/(√ε + 1)|². In the table n, k and α are those of the mean of the tensor's diagonal, and R is the mean over its three principal polarisations.

| Energy (eV) | ε₁ xx | ε₁ yy | ε₁ zz | ε₁ yz | ε₂ xx | ε₂ yy | ε₂ zz | ε₂ yz | n | k | α (1/µm) | R (%) |
| --- | --- | --- | --- | --- | --- | --- | --- | --- | --- | --- | --- | --- |
| 0.0 | 4.75 | 4.70 | 4.92 | 0.30 | 0.00 | 0.00 | 0.00 | 0.00 | 2.188 | 0.000 | 0.00 | 13.9 |
| 0.5 | 4.78 | 4.73 | 4.95 | 0.31 | 0.00 | 0.00 | 0.00 | 0.00 | 2.195 | 0.000 | 0.00 | 14.0 |
| 1.0 | 4.88 | 4.81 | 5.05 | 0.34 | 0.00 | 0.00 | 0.00 | 0.00 | 2.216 | 0.000 | 0.00 | 14.3 |
| 1.5 | 5.05 | 4.96 | 5.24 | 0.39 | 0.00 | 0.00 | 0.00 | 0.00 | 2.254 | 0.000 | 0.00 | 14.8 |
| 2.0 | 5.33 | 5.22 | 5.56 | 0.48 | 0.00 | 0.00 | 0.00 | 0.00 | 2.317 | 0.000 | 0.00 | 15.7 |
| 2.2 | 5.49 | 5.37 | 5.74 | 0.54 | 0.00 | 0.00 | 0.00 | 0.00 | 2.353 | 0.000 | 0.00 | 16.2 |
| 2.3 | 5.59 | 5.46 | 5.85 | 0.58 | 0.00 | 0.00 | 0.00 | 0.00 | 2.374 | 0.000 | 0.00 | 16.5 |
| 2.4 | 5.70 | 5.56 | 5.98 | 0.62 | 0.00 | 0.00 | 0.00 | 0.00 | 2.397 | 0.000 | 0.00 | 16.9 |
| 2.5 | 5.82 | 5.68 | 6.13 | 0.68 | 0.00 | 0.00 | 0.00 | 0.00 | 2.424 | 0.000 | 0.00 | 17.2 |
| 2.6 | 5.96 | 5.81 | 6.30 | 0.75 | 0.00 | 0.00 | 0.00 | 0.00 | 2.455 | 0.000 | 0.00 | 17.7 |
| 2.7 | 6.13 | 5.97 | 6.51 | 0.83 | 0.00 | 0.00 | 0.00 | 0.00 | 2.491 | 0.000 | 0.00 | 18.2 |
| 2.8 | 6.33 | 6.17 | 6.76 | 0.94 | 0.00 | 0.00 | 0.00 | 0.00 | 2.534 | 0.000 | 0.00 | 18.7 |
| 2.9 | 6.58 | 6.43 | 7.09 | 1.10 | 0.00 | 0.00 | 0.00 | 0.00 | 2.588 | 0.000 | 0.00 | 19.5 |
| 3.0 | 6.90 | 6.80 | 7.57 | 1.34 | 0.00 | 0.00 | 0.00 | 0.00 | 2.662 | 0.000 | 0.00 | 20.4 |
| 3.1 | 7.39 | 7.44 | 8.41 | 1.82 | 0.00 | 0.00 | 0.00 | 0.00 | 2.783 | 0.000 | 0.00 | 21.9 |
| 3.2 | 8.08 | 8.31 | 9.55 | 2.46 | 0.38 | 0.84 | 1.15 | 0.82 | 2.943 | 0.134 | 4.36 | 23.9 |
| 3.3 | 8.55 | 8.40 | 9.55 | 2.26 | 1.16 | 2.29 | 3.12 | 2.03 | 2.995 | 0.366 | 12.23 | 25.2 |
| 3.4 | 8.55 | 7.30 | 7.93 | 1.21 | 1.98 | 3.31 | 4.32 | 2.75 | 2.870 | 0.558 | 19.22 | 25.1 |
| 3.5 | 8.31 | 6.42 | 6.70 | 0.22 | 2.38 | 2.84 | 3.46 | 2.32 | 2.724 | 0.531 | 18.84 | 23.6 |
| 3.6 | 8.79 | 6.74 | 7.21 | 0.28 | 2.66 | 2.74 | 2.89 | 1.89 | 2.797 | 0.494 | 18.03 | 24.0 |
| 3.7 | 8.93 | 6.45 | 7.54 | 0.18 | 4.01 | 3.30 | 3.19 | 2.05 | 2.832 | 0.618 | 23.19 | 25.0 |
| 3.8 | 8.18 | 6.00 | 7.91 | -0.03 | 5.13 | 3.24 | 3.71 | 2.01 | 2.807 | 0.718 | 27.64 | 25.4 |
| 3.9 | 6.73 | 5.78 | 7.48 | -0.27 | 5.88 | 3.31 | 4.61 | 2.13 | 2.717 | 0.847 | 33.46 | 25.6 |
| 4.0 | 5.37 | 5.39 | 7.13 | -0.73 | 4.82 | 3.13 | 4.55 | 1.92 | 2.572 | 0.810 | 32.83 | 23.9 |
| 4.1 | 6.05 | 5.40 | 7.32 | -0.73 | 3.93 | 2.78 | 5.15 | 1.51 | 2.613 | 0.757 | 31.44 | 23.4 |
| 4.2 | 6.29 | 5.53 | 6.50 | -0.59 | 4.70 | 2.66 | 5.97 | 1.49 | 2.613 | 0.850 | 36.18 | 24.4 |
| 4.3 | 5.75 | 5.84 | 5.73 | -0.56 | 4.50 | 2.55 | 5.65 | 1.53 | 2.543 | 0.832 | 36.28 | 23.8 |
| 4.4 | 6.27 | 6.13 | 5.67 | -0.64 | 4.44 | 2.88 | 5.71 | 1.78 | 2.593 | 0.838 | 37.35 | 24.5 |
| 4.5 | 6.39 | 6.19 | 5.38 | -0.99 | 5.05 | 3.13 | 5.76 | 1.88 | 2.604 | 0.891 | 40.66 | 25.3 |
| 4.6 | 6.52 | 6.17 | 5.23 | -1.37 | 5.74 | 3.54 | 6.17 | 1.92 | 2.633 | 0.978 | 45.60 | 26.7 |
| 4.7 | 5.57 | 6.02 | 4.33 | -1.97 | 6.92 | 3.61 | 6.59 | 1.62 | 2.559 | 1.115 | 53.10 | 27.9 |
| 4.8 | 4.45 | 6.20 | 3.40 | -2.08 | 6.62 | 3.87 | 5.80 | 0.89 | 2.435 | 1.115 | 54.25 | 27.1 |
| 4.9 | 4.03 | 6.29 | 3.92 | -1.79 | 6.31 | 4.40 | 5.22 | 0.65 | 2.436 | 1.090 | 54.12 | 26.2 |
| 5.0 | 4.02 | 5.81 | 4.01 | -1.70 | 6.30 | 5.20 | 5.61 | 0.46 | 2.444 | 1.167 | 59.12 | 26.9 |
| 5.1 | 3.33 | 4.94 | 3.87 | -1.47 | 6.77 | 5.33 | 6.11 | 0.55 | 2.381 | 1.275 | 65.90 | 27.8 |
| 5.2 | 2.38 | 4.34 | 2.62 | -1.81 | 6.28 | 5.00 | 6.38 | 0.64 | 2.210 | 1.332 | 70.19 | 28.1 |
| 5.3 | 2.16 | 4.23 | 2.03 | -1.91 | 5.43 | 4.52 | 5.15 | 0.26 | 2.070 | 1.215 | 65.29 | 25.8 |
| 5.4 | 2.77 | 4.52 | 2.70 | -1.82 | 4.99 | 4.49 | 4.71 | 0.07 | 2.135 | 1.108 | 60.66 | 24.0 |
| 5.5 | 3.04 | 4.28 | 2.67 | -1.80 | 5.76 | 4.80 | 4.95 | 0.04 | 2.177 | 1.187 | 66.19 | 25.4 |
| 5.6 | 2.04 | 3.98 | 2.66 | -1.97 | 6.29 | 4.62 | 4.86 | -0.18 | 2.109 | 1.247 | 70.75 | 26.2 |
| 5.7 | 1.14 | 3.89 | 2.48 | -1.85 | 5.55 | 4.42 | 4.90 | -0.49 | 2.007 | 1.235 | 71.33 | 25.6 |
| 5.8 | 1.23 | 4.05 | 2.47 | -1.79 | 4.92 | 4.19 | 4.79 | -0.61 | 1.986 | 1.166 | 68.57 | 24.2 |
| 5.9 | 1.16 | 4.33 | 2.30 | -1.76 | 4.80 | 4.19 | 4.76 | -0.89 | 1.983 | 1.156 | 69.10 | 23.9 |
| 6.0 | 0.99 | 4.80 | 2.46 | -1.54 | 4.37 | 4.53 | 4.67 | -1.19 | 2.006 | 1.128 | 68.58 | 23.4 |
| 6.1 | 1.13 | 4.60 | 2.33 | -1.12 | 3.98 | 5.37 | 4.99 | -1.34 | 2.021 | 1.183 | 73.12 | 23.7 |
| 6.2 | 1.45 | 4.00 | 1.99 | -0.80 | 3.92 | 5.53 | 4.89 | -1.13 | 1.983 | 1.205 | 75.74 | 23.5 |
| 6.3 | 1.32 | 3.81 | 2.06 | -0.88 | 4.06 | 5.46 | 4.94 | -0.97 | 1.972 | 1.222 | 78.02 | 23.9 |
| 6.4 | 1.19 | 3.67 | 1.49 | -0.82 | 3.77 | 5.64 | 5.17 | -1.20 | 1.926 | 1.262 | 81.83 | 24.4 |
| 6.5 | 1.40 | 3.52 | 1.17 | -0.50 | 3.59 | 5.62 | 4.60 | -1.07 | 1.879 | 1.224 | 80.66 | 23.3 |
| 6.6 | 1.58 | 3.68 | 1.31 | -0.64 | 3.68 | 6.08 | 4.44 | -0.86 | 1.925 | 1.230 | 82.27 | 23.7 |
| 6.7 | 1.51 | 2.95 | 1.19 | -0.79 | 3.91 | 6.83 | 4.38 | -1.00 | 1.905 | 1.323 | 89.81 | 25.1 |
| 6.8 | 1.22 | 1.86 | 1.13 | -0.77 | 3.95 | 6.67 | 4.20 | -1.25 | 1.808 | 1.366 | 94.14 | 25.6 |
| 6.9 | 1.02 | 1.52 | 1.18 | -0.57 | 3.60 | 5.95 | 4.10 | -1.44 | 1.725 | 1.318 | 92.20 | 24.3 |
| 7.0 | 1.37 | 1.64 | 1.23 | -0.36 | 3.51 | 5.86 | 4.09 | -1.57 | 1.749 | 1.282 | 90.97 | 23.2 |
| 7.1 | 1.24 | 1.34 | 1.18 | -0.03 | 4.01 | 6.08 | 4.30 | -1.70 | 1.762 | 1.361 | 97.94 | 24.8 |
| 7.2 | 0.54 | 0.76 | 0.79 | 0.49 | 3.77 | 6.00 | 4.32 | -1.60 | 1.650 | 1.424 | 103.90 | 26.2 |
| 7.3 | 0.65 | 0.23 | 0.52 | 0.74 | 3.16 | 5.65 | 4.07 | -1.10 | 1.547 | 1.388 | 102.73 | 25.6 |
| 7.4 | 0.94 | -0.04 | 0.41 | 0.64 | 3.19 | 5.15 | 3.81 | -0.83 | 1.502 | 1.349 | 101.15 | 25.0 |
| 7.5 | 0.81 | -0.20 | 0.32 | 0.56 | 3.29 | 4.66 | 3.51 | -0.65 | 1.439 | 1.327 | 100.88 | 24.9 |
| 7.6 | 0.69 | -0.07 | 0.51 | 0.48 | 3.11 | 4.26 | 3.18 | -0.68 | 1.398 | 1.256 | 96.76 | 23.3 |
| 7.7 | 0.73 | -0.09 | 0.78 | 0.65 | 2.96 | 4.01 | 3.16 | -0.58 | 1.394 | 1.211 | 94.51 | 22.4 |
| 7.8 | 0.79 | 0.00 | 0.84 | 0.61 | 2.87 | 3.73 | 3.36 | -0.36 | 1.398 | 1.187 | 93.87 | 22.0 |
| 7.9 | 0.90 | 0.11 | 0.68 | 0.55 | 2.84 | 3.46 | 3.31 | -0.24 | 1.382 | 1.160 | 92.88 | 21.5 |
| 8.0 | 0.92 | 0.32 | 0.84 | 0.43 | 2.97 | 3.34 | 3.32 | -0.14 | 1.410 | 1.138 | 92.29 | 20.8 |
| 8.1 | 0.79 | 0.47 | 0.65 | 0.37 | 3.04 | 3.32 | 3.62 | -0.05 | 1.418 | 1.172 | 96.25 | 21.5 |
| 8.2 | 0.56 | 0.50 | 0.24 | 0.17 | 3.07 | 3.37 | 3.60 | -0.01 | 1.380 | 1.212 | 100.77 | 22.6 |
| 8.3 | 0.28 | 0.46 | -0.12 | 0.07 | 2.81 | 3.37 | 3.21 | -0.09 | 1.293 | 1.211 | 101.84 | 23.1 |
| 8.4 | 0.30 | 0.33 | 0.01 | -0.01 | 2.47 | 3.25 | 2.77 | -0.14 | 1.235 | 1.146 | 97.59 | 21.7 |
| 8.5 | 0.48 | 0.48 | 0.21 | -0.03 | 2.28 | 3.02 | 2.69 | -0.27 | 1.241 | 1.072 | 92.37 | 19.5 |
| 8.6 | 0.58 | 0.64 | 0.24 | 0.03 | 2.29 | 3.16 | 2.72 | -0.29 | 1.274 | 1.068 | 93.07 | 19.2 |
| 8.7 | 0.58 | 0.53 | 0.14 | 0.02 | 2.22 | 3.26 | 2.70 | -0.33 | 1.259 | 1.082 | 95.41 | 19.6 |
| 8.8 | 0.66 | 0.34 | -0.04 | 0.07 | 2.13 | 3.23 | 2.50 | -0.35 | 1.217 | 1.077 | 96.06 | 19.8 |
| 8.9 | 0.71 | 0.25 | 0.01 | 0.06 | 2.18 | 2.99 | 2.15 | -0.30 | 1.181 | 1.033 | 93.20 | 19.0 |
| 9.0 | 0.62 | 0.38 | 0.25 | 0.01 | 2.13 | 2.87 | 1.97 | -0.38 | 1.179 | 0.986 | 89.98 | 17.5 |
| 9.1 | 0.67 | 0.43 | 0.47 | 0.07 | 1.98 | 2.86 | 1.93 | -0.43 | 1.191 | 0.946 | 87.28 | 16.1 |
| 9.2 | 0.74 | 0.46 | 0.61 | 0.10 | 2.01 | 2.90 | 2.02 | -0.45 | 1.223 | 0.945 | 88.08 | 15.9 |
| 9.3 | 0.66 | 0.36 | 0.66 | 0.16 | 1.92 | 2.92 | 2.04 | -0.50 | 1.209 | 0.949 | 89.46 | 16.0 |
| 9.4 | 0.72 | 0.29 | 0.71 | 0.25 | 1.77 | 2.87 | 2.14 | -0.49 | 1.205 | 0.937 | 89.27 | 15.7 |
| 9.5 | 0.82 | 0.20 | 0.65 | 0.30 | 1.67 | 2.81 | 2.17 | -0.49 | 1.192 | 0.929 | 89.48 | 15.6 |
| 9.6 | 1.01 | 0.10 | 0.63 | 0.42 | 1.61 | 2.66 | 2.15 | -0.46 | 1.183 | 0.904 | 87.99 | 15.3 |
| 9.7 | 1.18 | 0.15 | 0.62 | 0.48 | 1.68 | 2.47 | 2.13 | -0.30 | 1.192 | 0.878 | 86.33 | 15.0 |
| 9.8 | 1.28 | 0.23 | 0.58 | 0.41 | 1.81 | 2.41 | 2.16 | -0.22 | 1.212 | 0.879 | 87.28 | 15.1 |
| 9.9 | 1.23 | 0.25 | 0.48 | 0.39 | 1.97 | 2.37 | 2.04 | -0.21 | 1.200 | 0.886 | 88.90 | 15.3 |
| 10.0 | 1.18 | 0.27 | 0.59 | 0.38 | 1.96 | 2.30 | 1.91 | -0.20 | 1.192 | 0.863 | 87.46 | 14.7 |
| 10.1 | 1.18 | 0.31 | 0.70 | 0.40 | 2.02 | 2.23 | 1.95 | -0.18 | 1.210 | 0.855 | 87.52 | 14.5 |
| 10.2 | 1.06 | 0.37 | 0.69 | 0.41 | 2.06 | 2.19 | 2.05 | -0.14 | 1.209 | 0.868 | 89.77 | 14.7 |
| 10.3 | 1.02 | 0.43 | 0.59 | 0.39 | 1.90 | 2.16 | 2.03 | -0.08 | 1.188 | 0.856 | 89.31 | 14.4 |
| 10.4 | 1.19 | 0.47 | 0.58 | 0.36 | 1.87 | 2.17 | 1.98 | -0.06 | 1.201 | 0.835 | 87.99 | 13.9 |
| 10.5 | 1.24 | 0.51 | 0.61 | 0.33 | 2.02 | 2.15 | 1.92 | -0.05 | 1.217 | 0.834 | 88.78 | 13.8 |
| 10.6 | 1.15 | 0.56 | 0.63 | 0.32 | 2.12 | 2.18 | 1.97 | -0.05 | 1.227 | 0.851 | 91.46 | 14.1 |
| 10.7 | 1.05 | 0.61 | 0.55 | 0.31 | 2.16 | 2.18 | 1.94 | -0.04 | 1.215 | 0.861 | 93.40 | 14.3 |
| 10.8 | 0.94 | 0.70 | 0.57 | 0.34 | 2.07 | 2.33 | 1.88 | -0.03 | 1.217 | 0.861 | 94.24 | 14.2 |
| 10.9 | 0.98 | 0.51 | 0.53 | 0.30 | 2.01 | 2.53 | 1.90 | 0.06 | 1.209 | 0.888 | 98.15 | 14.9 |
| 11.0 | 1.02 | 0.36 | 0.50 | 0.20 | 2.05 | 2.41 | 1.80 | 0.03 | 1.184 | 0.881 | 98.26 | 14.8 |
| 11.1 | 0.90 | 0.32 | 0.53 | 0.21 | 2.15 | 2.45 | 1.76 | -0.03 | 1.179 | 0.899 | 101.14 | 15.2 |
| 11.2 | 0.73 | 0.13 | 0.56 | 0.22 | 2.02 | 2.40 | 1.72 | -0.06 | 1.135 | 0.902 | 102.43 | 15.6 |
| 11.3 | 0.76 | 0.05 | 0.59 | 0.28 | 1.83 | 2.27 | 1.71 | -0.06 | 1.108 | 0.873 | 99.98 | 15.1 |
| 11.4 | 0.91 | 0.01 | 0.59 | 0.30 | 1.80 | 2.11 | 1.71 | -0.01 | 1.105 | 0.847 | 97.91 | 14.8 |
| 11.5 | 0.94 | 0.07 | 0.60 | 0.27 | 1.84 | 1.99 | 1.67 | 0.04 | 1.107 | 0.829 | 96.64 | 14.3 |
| 11.6 | 0.96 | 0.13 | 0.65 | 0.24 | 1.87 | 1.98 | 1.73 | 0.02 | 1.124 | 0.827 | 97.19 | 14.0 |
| 11.7 | 0.95 | 0.10 | 0.55 | 0.25 | 1.86 | 1.96 | 1.76 | 0.02 | 1.112 | 0.836 | 99.14 | 14.5 |
| 11.8 | 1.00 | 0.10 | 0.52 | 0.24 | 1.91 | 1.92 | 1.70 | 0.02 | 1.109 | 0.831 | 99.38 | 14.4 |
| 11.9 | 0.96 | 0.08 | 0.47 | 0.26 | 1.97 | 1.88 | 1.66 | 0.04 | 1.098 | 0.837 | 100.93 | 14.7 |
| 12.0 | 0.90 | 0.06 | 0.47 | 0.23 | 1.99 | 1.87 | 1.60 | 0.10 | 1.086 | 0.838 | 101.94 | 14.8 |
| 12.1 | 0.87 | -0.01 | 0.44 | 0.14 | 1.98 | 1.76 | 1.52 | 0.07 | 1.059 | 0.829 | 101.64 | 14.7 |
| 12.2 | 0.83 | 0.04 | 0.52 | 0.15 | 2.02 | 1.69 | 1.45 | -0.03 | 1.060 | 0.811 | 100.32 | 14.2 |
| 12.3 | 0.75 | 0.01 | 0.53 | 0.23 | 2.03 | 1.65 | 1.47 | -0.04 | 1.050 | 0.818 | 102.03 | 14.6 |
| 12.4 | 0.66 | 0.03 | 0.52 | 0.27 | 2.01 | 1.52 | 1.40 | 0.00 | 1.024 | 0.802 | 100.84 | 14.4 |
| 12.5 | 0.59 | 0.10 | 0.57 | 0.28 | 1.93 | 1.49 | 1.38 | 0.03 | 1.019 | 0.785 | 99.46 | 13.9 |
| 12.6 | 0.59 | 0.11 | 0.59 | 0.29 | 1.84 | 1.44 | 1.32 | 0.07 | 1.006 | 0.763 | 97.45 | 13.5 |
| 12.7 | 0.62 | 0.18 | 0.67 | 0.30 | 1.83 | 1.39 | 1.31 | 0.12 | 1.020 | 0.742 | 95.45 | 12.8 |
| 12.8 | 0.56 | 0.24 | 0.70 | 0.26 | 1.83 | 1.39 | 1.31 | 0.18 | 1.022 | 0.739 | 95.91 | 12.5 |
| 12.9 | 0.51 | 0.29 | 0.78 | 0.21 | 1.79 | 1.42 | 1.33 | 0.20 | 1.031 | 0.733 | 95.88 | 12.0 |
| 13.0 | 0.46 | 0.23 | 0.81 | 0.15 | 1.70 | 1.45 | 1.42 | 0.22 | 1.026 | 0.743 | 97.87 | 12.2 |
| 13.1 | 0.48 | 0.23 | 0.73 | 0.06 | 1.60 | 1.39 | 1.51 | 0.19 | 1.012 | 0.740 | 98.27 | 12.2 |
| 13.5 | 0.60 | 0.29 | 0.72 | 0.09 | 1.52 | 1.28 | 1.36 | 0.06 | 1.006 | 0.689 | 94.29 | 10.9 |
| 14.0 | 0.60 | 0.22 | 0.63 | 0.09 | 1.39 | 1.14 | 1.31 | 0.08 | 0.962 | 0.664 | 94.24 | 10.8 |
| 14.5 | 0.67 | 0.44 | 0.83 | 0.15 | 1.41 | 1.03 | 1.23 | 0.04 | 1.007 | 0.608 | 89.37 | 8.8 |
| 15.0 | 0.64 | 0.42 | 0.71 | 0.13 | 1.41 | 0.93 | 1.31 | 0.14 | 0.985 | 0.617 | 93.88 | 9.2 |
| 15.5 | 0.56 | 0.59 | 0.80 | 0.15 | 1.39 | 0.93 | 1.39 | 0.25 | 1.010 | 0.612 | 96.07 | 8.7 |
| 16.0 | 0.58 | 0.60 | 0.62 | 0.02 | 1.22 | 0.91 | 1.35 | 0.24 | 0.976 | 0.595 | 96.43 | 8.3 |
| 16.5 | 0.54 | 0.67 | 0.54 | -0.04 | 1.26 | 0.90 | 1.18 | 0.21 | 0.959 | 0.580 | 97.00 | 8.1 |
| 17.0 | 0.50 | 0.63 | 0.51 | -0.06 | 1.07 | 0.88 | 1.09 | 0.17 | 0.921 | 0.549 | 94.58 | 7.7 |
| 17.5 | 0.54 | 0.66 | 0.46 | -0.06 | 0.90 | 0.84 | 0.96 | 0.15 | 0.896 | 0.501 | 88.82 | 6.9 |
| 18.0 | 0.71 | 0.77 | 0.67 | -0.09 | 0.89 | 0.76 | 0.83 | 0.12 | 0.952 | 0.435 | 79.33 | 4.9 |
| 18.5 | 0.74 | 0.88 | 0.71 | -0.09 | 0.92 | 0.81 | 0.86 | 0.07 | 0.985 | 0.438 | 82.18 | 4.8 |
| 19.0 | 0.83 | 0.90 | 0.81 | -0.07 | 0.97 | 1.02 | 0.91 | 0.08 | 1.032 | 0.468 | 90.08 | 5.1 |
| 19.5 | 0.81 | 0.87 | 0.89 | -0.09 | 1.01 | 0.97 | 0.82 | 0.04 | 1.031 | 0.454 | 89.69 | 4.8 |
| 20.0 | 0.78 | 0.82 | 0.98 | -0.08 | 1.03 | 0.89 | 0.98 | 0.06 | 1.037 | 0.467 | 94.61 | 5.1 |
| 20.5 | 0.77 | 0.84 | 0.97 | -0.12 | 1.04 | 0.99 | 1.19 | -0.07 | 1.057 | 0.507 | 105.34 | 5.9 |
| 21.0 | 0.68 | 0.85 | 0.77 | -0.05 | 0.93 | 0.83 | 1.14 | -0.05 | 1.001 | 0.483 | 102.79 | 5.5 |
| 21.5 | 0.90 | 1.20 | 0.79 | 0.00 | 1.07 | 0.96 | 1.19 | 0.11 | 1.096 | 0.490 | 106.74 | 5.6 |
| 22.0 | 0.81 | 1.14 | 0.68 | -0.15 | 1.09 | 1.29 | 1.15 | 0.06 | 1.084 | 0.543 | 120.98 | 6.8 |
| 22.5 | 0.73 | 0.92 | 0.61 | -0.21 | 1.19 | 1.66 | 1.31 | 0.01 | 1.081 | 0.642 | 146.51 | 9.0 |
| 23.0 | 0.55 | 0.07 | 0.35 | -0.02 | 1.52 | 2.05 | 1.36 | -0.29 | 1.000 | 0.821 | 191.36 | 14.3 |
| 23.5 | 0.29 | -0.08 | 0.28 | 0.08 | 1.34 | 1.29 | 1.16 | -0.08 | 0.847 | 0.746 | 177.67 | 14.8 |
| 24.0 | -0.15 | -0.16 | 0.04 | 0.03 | 1.21 | 1.08 | 1.11 | -0.09 | 0.723 | 0.784 | 190.82 | 19.3 |
| 24.5 | 0.08 | -0.03 | 0.14 | 0.06 | 0.84 | 0.81 | 0.85 | -0.03 | 0.673 | 0.622 | 154.39 | 15.6 |
| 25.0 | 0.19 | 0.06 | 0.08 | 0.03 | 0.69 | 0.64 | 0.68 | -0.03 | 0.628 | 0.534 | 135.41 | 14.6 |

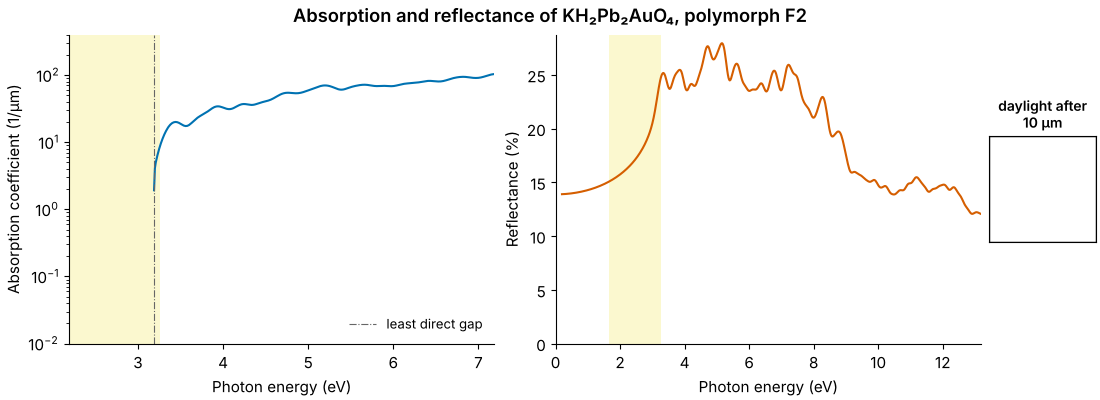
The absorption coefficient of the mean permittivity (left), and the reflectance face on as a mean over polarisations, smoothed by 0.05 eV (middle), moved up by 0.49 eV to HSE06's gap. Yellow marks the visible range. The square is the colour of daylight after 10 µm of the crystal, with no loss to reflection.

Daylight that has passed 10 µm of the crystal has the CIELAB coordinates L* 100, a* 0, b* 0, which is colourless. With no shift it has L* 100, a* -21, b* 48, which is yellow-green. Daylight and the eye are the CIE's standards, D65 and the observer of 1931. Excitons, which are left out, absorb below the gap, and so could colour it.

These are the most prominent peaks of the mean ε₂ between bands below 13 eV, after smoothing by 0.1 eV. The shares are those of the transitions within 0.25 eV of each, by the shells on which they start and end.

| Energy (eV) | ε₂ | Largest shares |
| --- | --- | --- |
| 5.10 | 5.83 | O p → Pb p 18%, O p → O p 14% and Au d → Pb p 9% |

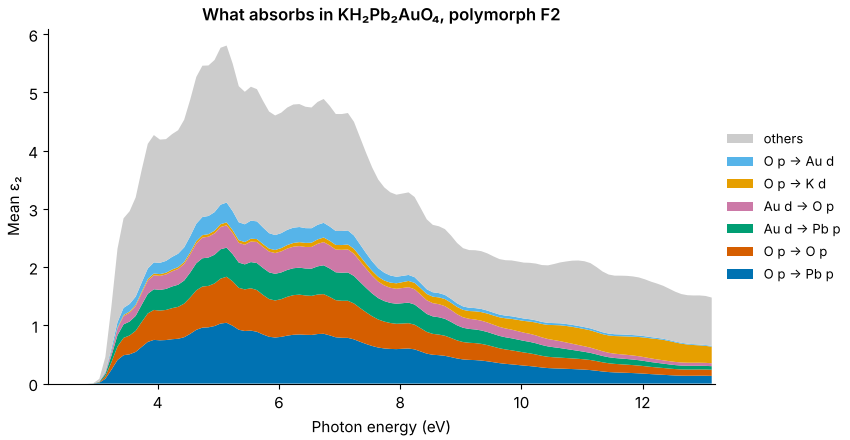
The mean ε₂, moved up by 0.49 eV to HSE06's gap, smoothed by 0.1 eV and split by the shells on which its transitions start and end. The shares are those at the coarser mesh's points, by the states' weights in the atoms' spheres.

#### Energy loss and films

A fast electron loses energy in proportion to −Im(1/ε), which peaks at a plasmon, where ε₁ passes through zero. A peak at which ε₁ stays far from zero comes from transitions between bands, and the main plasmon can lie above the range shown. Local fields, which are left out, move such peaks, and transitions above 30 eV count here only by their static part. The curve is highest near the end of its range, and isn't reliable there, since local fields can damp such a rise strongly and the calculated bands are running out.

A free-standing film of thickness d passes the share |(1 − r²) e^(iδ) / (1 − r² e^(2iδ))|² of the light, with r = (√ε − 1)/(√ε + 1) and δ = 2π √ε d/λ. The table gives it in %, for the mean permittivity.

| Wavelength (nm) | 50 nm | 200 nm | 1000 nm |
| --- | --- | --- | --- |
| 193 | 1.4 | 0.0 | 0.0 |
| 248 | 3.6 | 0.0 | 0.0 |
| 355 | 25.4 | 1.4 | 0.0 |
| 405 | 49.5 | 51.7 | 41.9 |
| 486 | 49.3 | 99.9 | 98.6 |
| 589 | 55.1 | 54.2 | 95.6 |
| 656 | 59.1 | 55.8 | 99.8 |
| 1064 | 77.2 | 84.1 | 80.8 |
| 1550 | 87.5 | 57.7 | 85.8 |
| 2500 | 94.7 | 62.4 | 73.3 |

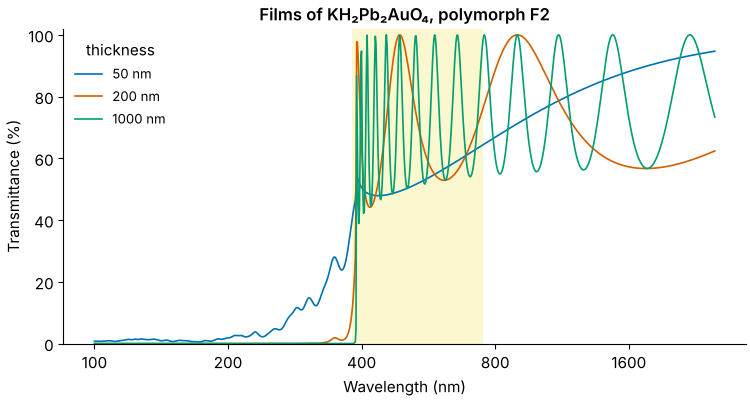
The transmittance of free-standing films of fine grains, with their interference fringes, moved up by 0.49 eV to HSE06's gap. Yellow marks the visible range.

#### Refractive index

Under the gap the principal indices are the roots of the tensor's eigenvalues, and the birefringence is the greatest less the least. The lattice's part, which lowers the index in the infrared, is left out.

| Wavelength (nm) | Least | Middle | Greatest | Mean | Birefringence |
| --- | --- | --- | --- | --- | --- |
| 405 | 2.434 | 2.678 | 3.039 | 2.717 | 0.604 |
| 486 | 2.287 | 2.427 | 2.594 | 2.436 | 0.307 |
| 589 | 2.221 | 2.326 | 2.452 | 2.333 | 0.231 |
| 656 | 2.198 | 2.292 | 2.407 | 2.299 | 0.209 |
| 1064 | 2.145 | 2.218 | 2.312 | 2.225 | 0.167 |
| 1550 | 2.130 | 2.198 | 2.286 | 2.205 | 0.156 |
| 2500 | 2.122 | 2.187 | 2.273 | 2.194 | 0.151 |
| 5000 | 2.119 | 2.182 | 2.267 | 2.189 | 0.148 |

The Abbe number is (n₅₈₉ − 1)/(n₄₈₆ − n₆₅₆) = 1.3328/0.13708 = 10. Infrared phonons and excitons, which are missing, would both lower it.

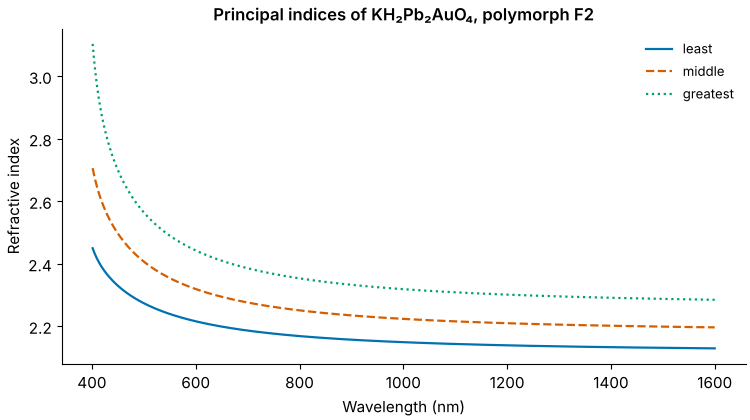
The three principal refractive indices where the crystal doesn't absorb by direct transitions, moved up by 0.49 eV to HSE06's gap. The lattice's part is left out.

Up to 2.39 eV the mean permittivity fits Sellmeier's form n² = 2.7442 + 2.0462 λ²/(λ² − 0.08479), with λ in µm, and misses by 7.7e-04 as a root mean square. From it come the group index, n − λ dn/dλ, and the dispersion of the group velocity, λ³/(2πc²) d²n/dλ². The lattice's part, which turns the dispersion negative in the infrared, is left out.

| Wavelength (nm) | Index | Group index | Dispersion (fs²/mm) |
| --- | --- | --- | --- |
| 589 | 2.335 | 2.710 | 1617 |
| 656 | 2.301 | 2.572 | 1220 |
| 1064 | 2.226 | 2.307 | 498 |
| 1550 | 2.206 | 2.241 | 302 |
| 2500 | 2.195 | 2.208 | 175 |

#### Excitons

The gap is indirect, so this is the exciton between the two band edges, and not the one that light makes directly. The band structure's run gave the edges' curvatures along x, y and z, as inverse masses in units of the free electron's: 0.871, 0.661, 0.850 for holes and 2.115, 1.029, 2.281 for electrons. Their means are 0.794 and 1.808, so the reduced mass is μ = 1/(0.794 + 1.808) = 0.384. With the electronic permittivity ε = 4.79, the hydrogen model binds an exciton by 13.606 eV × μ/ε² = 228 meV, at a radius of 0.529 Å × ε/μ = 6.6 Å. That radius is under 8 Å, the least at which the model is trusted here, so the number only says that the exciton is tightly bound.

#### As a solar absorber

A film of thickness d with a mirror behind it absorbs the share 1 − exp(−2αd) of each energy in the standard spectrum AM1.5G (ASTM G173, 1000 W/m²), which gives its short-circuit current J. Its dark current is taken as the emission of a perfect absorber with its gap of 2.7679 eV, without spin–orbit coupling, at 300 K: J₀ = 2πq (kT)³ (x² + 2x + 2) exp(−x)/(h³c²) = 1.01e-40 mA/cm², with q the electron's charge and x the gap over kT. So a weak edge lowers the current, and isn't allowed to raise the open-circuit voltage, V = kT ln(J/J₀ + 1)/q. The efficiency is the greatest power on the diode's curve, J × V × the fill factor, over the sunlight's. All the sunlight above the gap would give 3.4 mA/cm² and 7.6%, which is Shockley and Queisser's limit. Defects, reflection and transport are left out.

| Thickness (nm) | J (mA/cm²) | Share of the light above the gap (%) | V (V) | Fill factor | Efficiency (%) |
| --- | --- | --- | --- | --- | --- |
| 50 | 0.84 | 25 | 2.376 | 0.940 | 1.9 |
| 100 | 1.00 | 30 | 2.381 | 0.941 | 2.2 |
| 200 | 1.07 | 32 | 2.382 | 0.941 | 2.4 |
| 500 | 1.09 | 32 | 2.383 | 0.941 | 2.4 |
| 1000 | 1.09 | 32 | 2.383 | 0.941 | 2.4 |
| 2000 | 1.09 | 32 | 2.383 | 0.941 | 2.4 |
| 5000 | 1.09 | 32 | 2.383 | 0.941 | 2.4 |

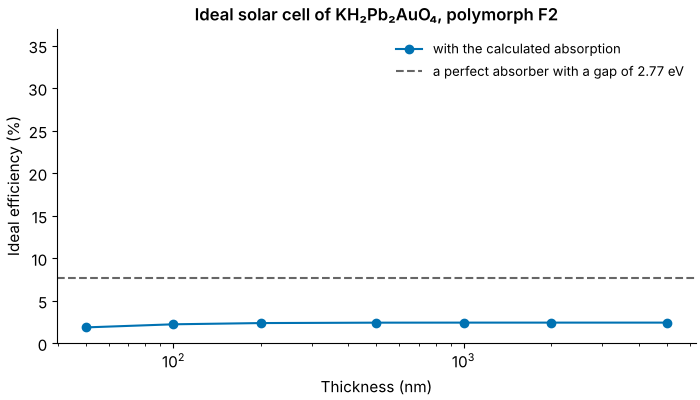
An ideal solar cell's efficiency against the film's thickness, with two passes of the light and a perfect absorber's dark current.

#### Error bars

Each value was found again from the coarser mesh's spectrum, and with the gap raised by its own error bar. Its error bar is the root of the sum of the two changes' squares. That covers the sampling of the Brillouin zone alone. The last column has each value with r²SCAN+rVV10's own gap, and so shows how much it hangs on the functional. Neither covers excitons, local fields or the lattice's motion.

|  | Finer mesh | Coarser mesh | Gap raised by its error bar | ± | With no shift |
| --- | --- | --- | --- | --- | --- |
| Mean electronic permittivity after the shift | 4.789 | 4.790 | 4.784 | 0.005 | 5.113 |
| Least principal permittivity | 4.484 | 4.484 | 4.480 | 0.004 | 4.747 |
| Greatest principal permittivity | 5.130 | 5.131 | 5.123 | 0.006 | 5.515 |
| Mean index at 589 nm | 2.3328 | 2.3329 | 2.3307 | 0.0022 | 2.4803 |
| Birefringence at 589 nm without local fields | 0.2311 | 0.2313 | 0.2300 | 0.0011 | 0.3214 |
| Abbe number | 9.7 | 9.7 | 9.8 | 0.1 | 5.0 |
| Energy at which absorption first reaches 1 per µm (eV) | 3.189 | 3.189 | 3.198 | 0.009 | 2.705 |
| Absorption 0.5 eV above the least direct gap (1/µm) | 22.60 | 23.28 | 22.67 | 0.68 | 19.49 |
| Absorption 1 eV above the least direct gap (1/µm) | 35.66 | 29.02 | 35.77 | 6.64 | 31.33 |
| Ideal solar efficiency of a 500 nm film (%) | 2.44 | 2.44 | 2.39 | 0.05 | 7.11 |
| Ideal solar efficiency of a 2 µm film (%) | 2.44 | 2.44 | 2.39 | 0.05 | 7.18 |
| Solar limit of a perfect absorber with the same gap (%) | 7.63 | 7.63 | 7.49 | 0.15 | 16.90 |
| Reflectance at 589 nm (%) | 15.98 | 15.98 | 15.95 | 0.03 | 18.07 |

The error bar of HSE06's gaps is the 0.0089 eV between its two meshes, and covers the mesh alone.

#### Limits

The least gap is 0.42 eV under the least direct one, and absorption between the two, which needs a phonon, is left out.

The shift rests on HSE06. Another hybrid can give another gap, which the error bars don't cover.

The exciton's radius is too small for the hydrogen model, so its binding is only a rough size.

Local fields differ between the axes, so they can change the birefringence by far more than its error bar here. A self-consistent response to a field includes them, and this spectrum doesn't.

Gaussians at a few k-points give the absorption just above the edge as separate bumps, and what they spill under the least direct gap is cut from ε₂ but kept in ε₁. So the onset and any thin film's efficiency are rough.

```

mean index at 589 nm: 2.366, not 2.333 (1% more)
local fields are still left out, and the other values, tables and pictures keep the first bands
wall time: 467 s on 16 CPU cores (AMD EPYC)
```

Further known sources of error: the limited number of empty bands.

## Carrier masses of KH2Pb2AuO4 (F2)

The bands are VASP's, in r²SCAN, with a Hubbard U where the polymorph has one.

The values are those of state F2-1, which stands for the polymorph.

### The bands

The cell, in Å, is the one relaxed in r²SCAN+rVV10, with 20 atoms. Tensors below are in its Cartesian frame, directions in square brackets are the nearest short multiples of its vectors, within 8°, and k-points are fractions of its reciprocal vectors.

```
    5.1395    -0.0012    -0.0021
    0.0012     8.2534     0.0637
    0.0033     3.6401     7.5780
```

The density was found in r²SCAN without spin–orbit coupling, in VASP, with plane waves to 500 eV on a 5×4×4 mesh. rVV10, which serves the forces, is left out.

VASP printed these iterations, with the energy, its change and the residuals:

```
       N       E                     dE             d eps       ncg     rms          rms(c)
DAV:   1    -0.425044496824E+03   -0.42504E+03   -0.55183E+00 13344   0.373E+01    0.136E+01
DAV:   2    -0.424733155340E+03    0.31134E+00   -0.69486E-01 14568   0.161E+01    0.514E+00
DAV:   3    -0.424745997668E+03   -0.12842E-01   -0.40185E-01 15696   0.669E+00    0.855E-01
DAV:   4    -0.424739952389E+03    0.60453E-02   -0.54304E-02 15520   0.306E+00    0.993E-01
DAV:   5    -0.424741097969E+03   -0.11456E-02   -0.11817E-02 16192   0.728E-01    0.113E-01
DAV:   6    -0.424740953186E+03    0.14478E-03   -0.94569E-04 15208   0.442E-01    0.514E-02
DAV:   7    -0.424740965443E+03   -0.12257E-04   -0.14293E-04  8224   0.122E-01    0.404E-02
DAV:   8    -0.424740973437E+03   -0.79941E-05   -0.63793E-05  7272   0.107E-01    0.394E-02
DAV:   9    -0.424740973829E+03   -0.39181E-06   -0.26338E-05  6728   0.564E-02
   1 F= -.42474097E+03 E0= -.42474097E+03  d E =-.360379E-81
```

Transport needs the bands' slopes within a few kT of each edge, which a uniform mesh smooths over where a valley is narrow. So the levels were found on an 8×6×6 mesh, and its spacing was then halved, up to three times, wherever a band bends sharply near an edge. That gave 671 distinct k-points, 148 of them on the uniform mesh. 6 valence and 4 conduction bands come within 1.2 eV of the edges, and BoltzTraP2 fitted each by a Fourier series that reaches 167 Å in real space. The density, the levels and the fit took 4074 s on 16 CPUs (AMD EPYC).

These are the levels in eV that VASP returned at the 160 k-points that come nearest to either edge, with the nearest first. V1 is the highest valence level and C1 the lowest conduction level.

| k | V3 | V2 | V1 | C1 | C2 | C3 |
| --- | --- | --- | --- | --- | --- | --- |
| (0, 0.5, 0.5) | 1.4994 | 1.6286 | 2.3946 | 5.5880 | 6.0361 | 6.1626 |
| (0.469, 0, 0) | 1.4805 | 1.9648 | 1.9848 | 4.7069 | 4.7514 | 5.8451 |
| (0.469, 0.042, 0) | 1.4807 | 1.9624 | 1.9835 | 4.7084 | 4.7532 | 5.8451 |
| (0.469, −0.042, 0) | 1.4808 | 1.9624 | 1.9835 | 4.7085 | 4.7532 | 5.8452 |
| (0.469, 0.083, 0) | 1.4812 | 1.9553 | 1.9795 | 4.7128 | 4.7584 | 5.8443 |
| (0.469, −0.083, 0) | 1.4814 | 1.9553 | 1.9795 | 4.7129 | 4.7583 | 5.8445 |
| (0.469, 0, −0.042) | 1.4795 | 1.9532 | 1.9791 | 4.7153 | 4.7639 | 5.8012 |
| (0.469, 0, 0.042) | 1.4795 | 1.9530 | 1.9793 | 4.7156 | 4.7636 | 5.8014 |
| (0.469, 0.042, −0.042) | 1.4787 | 1.9507 | 1.9745 | 4.7164 | 4.7650 | 5.7873 |
| (0.469, −0.042, 0.042) | 1.4787 | 1.9505 | 1.9747 | 4.7167 | 4.7647 | 5.7875 |
| (0.5, 0, 0) | 1.4762 | 1.9761 | 1.9764 | 4.7170 | 4.7180 | 5.9413 |
| (0.469, −0.042, −0.042) | 1.4810 | 1.9512 | 1.9808 | 4.7174 | 4.7662 | 5.8154 |
| (0.469, 0.042, 0.042) | 1.4809 | 1.9510 | 1.9810 | 4.7175 | 4.7660 | 5.8156 |
| (0.5, 0.042, 0) | 1.4764 | 1.9742 | 1.9745 | 4.7186 | 4.7196 | 5.9399 |
| (0.469, 0.125, 0) | 1.4814 | 1.9444 | 1.9728 | 4.7199 | 4.7667 | 5.8402 |
| (0.469, −0.125, 0) | 1.4816 | 1.9445 | 1.9727 | 4.7200 | 4.7666 | 5.8405 |
| (0.469, 0.083, −0.042) | 1.4781 | 1.9437 | 1.9674 | 4.7204 | 4.7695 | 5.7728 |
| (0.469, −0.083, 0.042) | 1.4782 | 1.9434 | 1.9676 | 4.7207 | 4.7692 | 5.7730 |
| (0.438, 0, 0) | 1.4900 | 1.9480 | 1.9929 | 4.7210 | 4.8061 | 5.7625 |
| (0.469, −0.083, −0.042) | 1.4827 | 1.9450 | 1.9792 | 4.7223 | 4.7719 | 5.8302 |
| (0.469, 0.083, 0.042) | 1.4825 | 1.9448 | 1.9794 | 4.7225 | 4.7717 | 5.8303 |
| (0.5, 0.083, 0) | 1.4768 | 1.9686 | 1.9690 | 4.7235 | 4.7245 | 5.9347 |
| (0.438, 0.083, 0) | 1.4907 | 1.9369 | 1.9895 | 4.7260 | 4.8131 | 5.7653 |
| (0.438, −0.083, 0) | 1.4908 | 1.9369 | 1.9895 | 4.7261 | 4.8131 | 5.7655 |
| (0.469, 0.125, −0.042) | 1.4771 | 1.9326 | 1.9581 | 4.7271 | 4.7773 | 5.7569 |
| (0.469, −0.125, 0.042) | 1.4772 | 1.9324 | 1.9583 | 4.7274 | 4.7770 | 5.7572 |
| (0.5, 0, 0.042) | 1.4753 | 1.9674 | 1.9678 | 4.7275 | 4.7285 | 5.8990 |
| (0.5, 0.042, −0.042) | 1.4747 | 1.9639 | 1.9642 | 4.7287 | 4.7296 | 5.8815 |
| (0.469, 0.167, 0) | 1.4807 | 1.9311 | 1.9635 | 4.7295 | 4.7780 | 5.8293 |
| (0.469, −0.167, 0) | 1.4809 | 1.9311 | 1.9635 | 4.7296 | 4.7779 | 5.8296 |
| (0.5, 0.042, 0.042) | 1.4763 | 1.9672 | 1.9675 | 4.7297 | 4.7307 | 5.9155 |
| (0.469, −0.125, −0.042) | 1.4842 | 1.9353 | 1.9742 | 4.7301 | 4.7807 | 5.8447 |
| (0.469, 0.125, 0.042) | 1.4840 | 1.9352 | 1.9744 | 4.7302 | 4.7806 | 5.8448 |
| (0.5, 0.125, 0) | 1.4768 | 1.9598 | 1.9601 | 4.7314 | 4.7323 | 5.9238 |
| (0.5, 0.083, −0.042) | 1.4741 | 1.9567 | 1.9571 | 4.7330 | 4.7340 | 5.8629 |
| (0.5, 0.083, 0.042) | 1.4775 | 1.9633 | 1.9636 | 4.7351 | 4.7361 | 5.9309 |
| (0.469, 0.167, −0.042) | 1.4752 | 1.9189 | 1.9473 | 4.7364 | 4.7880 | 5.7395 |
| (0.469, −0.167, 0.042) | 1.4753 | 1.9187 | 1.9475 | 4.7367 | 4.7877 | 5.7398 |
| (0.469, −0.167, −0.042) | 1.4849 | 1.9229 | 1.9661 | 4.7403 | 4.7923 | 5.8571 |
| (0.469, 0.167, 0.042) | 1.4847 | 1.9228 | 1.9663 | 4.7404 | 4.7922 | 5.8572 |
| (0.5, 0.125, −0.042) | 1.4731 | 1.9465 | 1.9469 | 4.7404 | 4.7414 | 5.8429 |
| (0.438, 0.167, 0) | 1.4902 | 1.9097 | 1.9775 | 4.7405 | 4.8333 | 5.7596 |
| (0.438, −0.167, 0) | 1.4904 | 1.9097 | 1.9775 | 4.7406 | 4.8332 | 5.7599 |
| (0.469, 0, −0.083) | 1.4768 | 1.9228 | 1.9599 | 4.7407 | 4.7979 | 5.7218 |
| (0.469, 0, 0.083) | 1.4767 | 1.9225 | 1.9602 | 4.7411 | 4.7976 | 5.7221 |
| (0.469, 0.208, 0) | 1.4783 | 1.9162 | 1.9523 | 4.7411 | 4.7918 | 5.8099 |
| (0.469, 0.042, −0.083) | 1.4749 | 1.9193 | 1.9529 | 4.7413 | 4.7981 | 5.7038 |
| (0.469, −0.208, 0) | 1.4785 | 1.9163 | 1.9523 | 4.7413 | 4.7916 | 5.8101 |
| (0.469, −0.042, 0.083) | 1.4749 | 1.9190 | 1.9532 | 4.7416 | 4.7977 | 5.7041 |
| (0.5, 0.167, 0) | 1.4760 | 1.9483 | 1.9487 | 4.7420 | 4.7429 | 5.9059 |
| (0.469, −0.042, −0.083) | 1.4791 | 1.9221 | 1.9637 | 4.7434 | 4.8012 | 5.7398 |
| (0.5, 0.125, 0.042) | 1.4788 | 1.9558 | 1.9562 | 4.7435 | 4.7445 | 5.9437 |
| (0.469, 0.042, 0.083) | 1.4790 | 1.9219 | 1.9639 | 4.7437 | 4.8008 | 5.7401 |
| (0, 0.333, 0.333) | 1.5638 | 1.6472 | 2.3568 | 5.5773 | 5.9794 | 6.0451 |
| (0.469, 0.083, −0.083) | 1.4734 | 1.9117 | 1.9434 | 4.7448 | 4.8018 | 5.6863 |
| (0.469, −0.083, 0.083) | 1.4735 | 1.9113 | 1.9437 | 4.7452 | 4.8014 | 5.6865 |
| (0.438, 0, −0.083) | 1.4863 | 1.8992 | 1.9763 | 4.7474 | 4.8571 | 5.6358 |
| (0.438, 0, 0.083) | 1.4862 | 1.8990 | 1.9766 | 4.7478 | 4.8567 | 5.6361 |
| (0.469, 0.208, −0.042) | 1.4715 | 1.9039 | 1.9355 | 4.7478 | 4.8014 | 5.7209 |
| (0.469, −0.208, 0.042) | 1.4716 | 1.9037 | 1.9357 | 4.7480 | 4.8011 | 5.7211 |
| (0.469, −0.083, −0.083) | 1.4819 | 1.9175 | 1.9640 | 4.7491 | 4.8077 | 5.7574 |
| (0.469, 0.083, 0.083) | 1.4817 | 1.9173 | 1.9642 | 4.7494 | 4.8074 | 5.7576 |
| (0.5, 0.167, −0.042) | 1.4709 | 1.9341 | 1.9346 | 4.7506 | 4.7516 | 5.8219 |
| (0.438, 0.083, −0.083) | 1.4827 | 1.8903 | 1.9575 | 4.7512 | 4.8599 | 5.6069 |
| (0.469, 0.125, −0.083) | 1.4715 | 1.9006 | 1.9320 | 4.7512 | 4.8086 | 5.6693 |
| (0.438, −0.083, 0.083) | 1.4827 | 1.8899 | 1.9579 | 4.7516 | 4.8595 | 5.6072 |
| (0.469, −0.125, 0.083) | 1.4716 | 1.9002 | 1.9324 | 4.7516 | 4.8082 | 5.6695 |
| (0.469, 0.208, 0.042) | 1.4839 | 1.9088 | 1.9557 | 4.7526 | 4.8062 | 5.8604 |
| (0.469, −0.208, −0.042) | 1.4840 | 1.9089 | 1.9555 | 4.7526 | 4.8063 | 5.8602 |
| (0.469, 0.25, 0) | 1.4738 | 1.9013 | 1.9401 | 4.7542 | 4.8074 | 5.7841 |
| (0.375, 0, 0.5) | 1.4819 | 1.5903 | 1.6252 | 4.7544 | 5.0594 | 5.8571 |
| (0.469, −0.25, 0) | 1.4738 | 1.9014 | 1.9401 | 4.7544 | 4.8073 | 5.7843 |
| (0.5, 0.167, 0.042) | 1.4793 | 1.9455 | 1.9458 | 4.7546 | 4.7556 | 5.9488 |
| (0.438, −0.083, −0.083) | 1.4921 | 1.8902 | 1.9849 | 4.7548 | 4.8678 | 5.6655 |
| (0.5, 0.208, 0) | 1.4732 | 1.9352 | 1.9356 | 4.7549 | 4.7558 | 5.8814 |
| (0.438, 0.083, 0.083) | 1.4919 | 1.8899 | 1.9851 | 4.7551 | 4.8675 | 5.6658 |
| (0.312, 0, 0.5) | 1.4987 | 1.6130 | 1.6926 | 4.7567 | 5.1494 | 5.9607 |
| (0.5, 0, 0.083) | 1.4723 | 1.9424 | 1.9427 | 4.7576 | 4.7586 | 5.8207 |
| (0.469, −0.125, −0.083) | 1.4847 | 1.9093 | 1.9606 | 4.7578 | 4.8173 | 5.7732 |
| (0.469, 0.125, 0.083) | 1.4846 | 1.9090 | 1.9608 | 4.7580 | 4.8171 | 5.7734 |
| (0.5, 0.042, −0.083) | 1.4710 | 1.9371 | 1.9375 | 4.7580 | 4.7590 | 5.7989 |
| (0.312, 0.083, 0.5) | 1.4977 | 1.5918 | 1.7284 | 4.7589 | 5.1779 | 5.9183 |
| (0.312, −0.083, 0.5) | 1.4976 | 1.5920 | 1.7282 | 4.7590 | 5.1778 | 5.9181 |
| (0.469, 0.167, −0.083) | 1.4686 | 1.8870 | 1.9197 | 4.7602 | 4.8185 | 5.6533 |
| (0.469, −0.167, 0.083) | 1.4687 | 1.8866 | 1.9200 | 4.7605 | 4.8182 | 5.6535 |
| (0.5, 0.042, 0.083) | 1.4740 | 1.9439 | 1.9442 | 4.7605 | 4.7615 | 5.8422 |
| (0.469, 0.25, −0.042) | 1.4656 | 1.8890 | 1.9234 | 4.7607 | 4.8167 | 5.7019 |
| (0.375, 0.083, 0.5) | 1.4835 | 1.5746 | 1.6529 | 4.7608 | 5.0857 | 5.8432 |
| (0.375, −0.083, 0.5) | 1.4833 | 1.5750 | 1.6526 | 4.7608 | 5.0856 | 5.8431 |
| (0.469, −0.25, 0.042) | 1.4656 | 1.8888 | 1.9236 | 4.7610 | 4.8165 | 5.7020 |
| (0.5, 0.083, −0.083) | 1.4698 | 1.9285 | 1.9289 | 4.7618 | 4.7627 | 5.7775 |
| (0.438, 0.25, 0) | 1.4845 | 1.8782 | 1.9579 | 4.7619 | 4.8639 | 5.7191 |
| (0.438, −0.25, 0) | 1.4846 | 1.8782 | 1.9578 | 4.7620 | 4.8638 | 5.7192 |
| (0.5, 0.208, −0.042) | 1.4667 | 1.9205 | 1.9210 | 4.7632 | 4.7641 | 5.8006 |
| (0.438, 0.167, −0.083) | 1.4785 | 1.8655 | 1.9348 | 4.7647 | 4.8760 | 5.5791 |
| (0.438, −0.167, 0.083) | 1.4785 | 1.8651 | 1.9351 | 4.7651 | 4.8756 | 5.5793 |
| (0.469, −0.25, −0.042) | 1.4810 | 1.8944 | 1.9433 | 4.7662 | 4.8220 | 5.8358 |
| (0, 0.5, 0.333) | 1.5805 | 1.6364 | 2.3347 | 5.5463 | 6.0033 | 6.1112 |
| (0.469, 0.25, 0.042) | 1.4809 | 1.8942 | 1.9435 | 4.7663 | 4.8219 | 5.8360 |
| (0.5, 0.083, 0.083) | 1.4762 | 1.9416 | 1.9419 | 4.7667 | 4.7677 | 5.8627 |
| (0.5, 0.208, 0.042) | 1.4783 | 1.9330 | 1.9333 | 4.7679 | 4.7688 | 5.9358 |
| (0.469, 0.292, 0) | 1.4663 | 1.8875 | 1.9279 | 4.7682 | 4.8242 | 5.7557 |
| (0.312, 0.167, 0.5) | 1.4925 | 1.5692 | 1.7918 | 4.7683 | 5.2571 | 5.8943 |
| (0.312, −0.167, 0.5) | 1.4925 | 1.5693 | 1.7917 | 4.7683 | 5.2569 | 5.8943 |
| (0.469, −0.292, 0) | 1.4663 | 1.8875 | 1.9279 | 4.7683 | 4.8241 | 5.7558 |
| (0.5, 0.125, −0.083) | 1.4679 | 1.9172 | 1.9177 | 4.7686 | 4.7695 | 5.7571 |
| (0.469, −0.167, −0.083) | 1.4870 | 1.8982 | 1.9539 | 4.7690 | 4.8296 | 5.7847 |
| (0.469, 0.167, 0.083) | 1.4868 | 1.8979 | 1.9541 | 4.7692 | 4.8294 | 5.7849 |
| (0.5, 0.25, 0) | 1.4677 | 1.9214 | 1.9218 | 4.7694 | 4.7703 | 5.8530 |
| (0.469, 0.208, −0.083) | 1.4640 | 1.8724 | 1.9071 | 4.7714 | 4.8312 | 5.6386 |
| (0.469, −0.208, 0.083) | 1.4640 | 1.8720 | 1.9074 | 4.7718 | 4.8308 | 5.6388 |
| (0.438, −0.167, −0.083) | 1.4973 | 1.8673 | 1.9798 | 4.7728 | 4.8902 | 5.6886 |
| (0.438, 0.167, 0.083) | 1.4972 | 1.8671 | 1.9800 | 4.7730 | 4.8899 | 5.6888 |
| (0.469, 0.292, −0.042) | 1.4566 | 1.8756 | 1.9120 | 4.7748 | 4.8334 | 5.6836 |
| (0.469, −0.292, 0.042) | 1.4566 | 1.8754 | 1.9122 | 4.7750 | 4.8332 | 5.6837 |
| (0, 0.333, 0.5) | 1.4609 | 1.6131 | 2.3257 | 5.5939 | 5.9664 | 6.0786 |
| (0.375, 0.083, −0.417) | 1.4840 | 1.5952 | 1.6435 | 4.7754 | 5.0648 | 5.8134 |
| (0.375, −0.083, 0.417) | 1.4839 | 1.5950 | 1.6437 | 4.7754 | 5.0648 | 5.8132 |
| (0.5, 0.125, 0.083) | 1.4786 | 1.9357 | 1.9361 | 4.7759 | 4.7769 | 5.8806 |
| (0.5, 0.25, −0.042) | 1.4593 | 1.9068 | 1.9073 | 4.7776 | 4.7785 | 5.7799 |
| (0.312, 0.083, −0.417) | 1.5013 | 1.6274 | 1.7059 | 4.7781 | 5.1537 | 5.9153 |
| (0.312, −0.083, 0.417) | 1.5011 | 1.6273 | 1.7060 | 4.7781 | 5.1537 | 5.9151 |
| (0.5, 0.167, −0.083) | 1.4646 | 1.9042 | 1.9046 | 4.7783 | 4.7792 | 5.7385 |
| (0.312, 0.167, −0.417) | 1.4915 | 1.6224 | 1.7371 | 4.7793 | 5.2056 | 5.9067 |
| (0.312, −0.167, 0.417) | 1.4913 | 1.6225 | 1.7370 | 4.7793 | 5.2055 | 5.9066 |
| (0.469, −0.292, −0.042) | 1.4754 | 1.8806 | 1.9306 | 4.7805 | 4.8386 | 5.7962 |
| (0.469, 0.292, 0.042) | 1.4753 | 1.8805 | 1.9307 | 4.7806 | 4.8386 | 5.7964 |
| (0.469, 0.042, −0.125) | 1.4701 | 1.8751 | 1.9181 | 4.7809 | 4.8455 | 5.6225 |
| (0.469, 0, −0.125) | 1.4725 | 1.8800 | 1.9270 | 4.7812 | 4.8467 | 5.6409 |
| (0.469, −0.042, 0.125) | 1.4700 | 1.8747 | 1.9185 | 4.7813 | 4.8450 | 5.6228 |
| (0.469, 0, 0.125) | 1.4724 | 1.8797 | 1.9273 | 4.7816 | 4.8463 | 5.6412 |
| (0.469, 0.333, 0) | 1.4557 | 1.8758 | 1.9167 | 4.7820 | 4.8410 | 5.7280 |
| (0.469, −0.333, 0) | 1.4557 | 1.8759 | 1.9167 | 4.7821 | 4.8409 | 5.7280 |
| (0.469, −0.208, −0.083) | 1.4880 | 1.8850 | 1.9442 | 4.7822 | 4.8440 | 5.7882 |
| (0.469, 0.208, 0.083) | 1.4878 | 1.8848 | 1.9444 | 4.7824 | 4.8438 | 5.7884 |
| (0.125, 0.5, 0.5) | 1.5117 | 1.6205 | 2.3183 | 5.2686 | 5.9622 | 6.0971 |
| (0.5, 0.25, 0.042) | 1.4749 | 1.9194 | 1.9198 | 4.7827 | 4.7836 | 5.9041 |
| (0.375, 0.167, 0.5) | 1.4905 | 1.5609 | 1.6967 | 4.7828 | 5.1583 | 5.8369 |
| (0.375, −0.167, 0.5) | 1.4904 | 1.5612 | 1.6965 | 4.7829 | 5.1581 | 5.8367 |
| (0.375, 0.167, −0.417) | 1.4842 | 1.5959 | 1.6557 | 4.7837 | 5.1157 | 5.8185 |
| (0.469, 0.083, −0.125) | 1.4680 | 1.8664 | 1.9069 | 4.7837 | 4.8476 | 5.6057 |
| (0.375, −0.167, 0.417) | 1.4840 | 1.5961 | 1.6555 | 4.7838 | 5.1155 | 5.8183 |
| (0.375, 0, 0.417) | 1.4851 | 1.5770 | 1.6751 | 4.7840 | 5.0586 | 5.8119 |
| (0.375, 0, −0.417) | 1.4850 | 1.5774 | 1.6748 | 4.7840 | 5.0585 | 5.8118 |
| (0.469, −0.083, 0.125) | 1.4680 | 1.8660 | 1.9072 | 4.7841 | 4.8472 | 5.6060 |
| (0.469, 0.25, −0.083) | 1.4569 | 1.8583 | 1.8951 | 4.7845 | 4.8461 | 5.6256 |
| (0.469, −0.042, −0.125) | 1.4754 | 1.8810 | 1.9327 | 4.7847 | 4.8515 | 5.6599 |
| (0.469, −0.25, 0.083) | 1.4569 | 1.8579 | 1.8954 | 4.7849 | 4.8458 | 5.6257 |
| (0.5, 0.292, 0) | 1.4587 | 1.9082 | 1.9086 | 4.7849 | 4.7858 | 5.8235 |
| (0.469, 0.042, 0.125) | 1.4753 | 1.8807 | 1.9329 | 4.7851 | 4.8511 | 5.6602 |
| (0.312, 0, 0.417) | 1.5055 | 1.5959 | 1.7419 | 4.7857 | 5.1494 | 5.9146 |
| (0.312, 0, −0.417) | 1.5055 | 1.5961 | 1.7418 | 4.7857 | 5.1493 | 5.9145 |
| (0.438, 0.333, 0) | 1.4714 | 1.8531 | 1.9363 | 4.7861 | 4.8996 | 5.6618 |
| (0.438, −0.333, 0) | 1.4714 | 1.8531 | 1.9363 | 4.7862 | 4.8996 | 5.6618 |
| (0.438, 0.25, −0.083) | 1.4701 | 1.8361 | 1.9128 | 4.7863 | 4.9036 | 5.5529 |
| (0.438, −0.25, 0.083) | 1.4701 | 1.8357 | 1.9131 | 4.7866 | 4.9033 | 5.5530 |
| (0.5, 0.167, 0.083) | 1.4807 | 1.9267 | 1.9270 | 4.7878 | 4.7888 | 5.8932 |
| (0.312, 0.25, 0.5) | 1.4847 | 1.5669 | 1.8550 | 4.7880 | 5.3706 | 5.8885 |
| (0.312, −0.25, 0.5) | 1.4848 | 1.5669 | 1.8549 | 4.7881 | 5.3703 | 5.8885 |
| (0.469, 0.333, −0.042) | 1.4446 | 1.8645 | 1.9023 | 4.7889 | 4.8503 | 5.6674 |

BoltzTraP2 returned 2.3945 eV for the valence band's top and 4.7064 eV for the conduction band's bottom. Their difference is a gap of 2.312 eV, against 2.280 eV in the run that relaxed the cell, which had rVV10 and other settings. A semilocal gap is too narrow, and a hybrid functional widens it by mixing in exact exchange. In separate runs in our DFT code, the dielectric-dependent hybrid of r²SCAN made this state's gap 1.201 eV wider than r²SCAN did, so for transport the two sides were moved that much further apart. That matters only for carriers that heat excites across it, and leaves the masses as they are.

A series can swing between its points, so 40 further k-points beside the edges were calculated and kept out of the fit:

| k | V1 calculated | V1 fitted | C1 calculated | C1 fitted |
| --- | --- | --- | --- | --- |
| (0.004, 0.322, 0.326) | 2.3520 | 2.3523 | 5.5768 | 5.5779 |
| (−0.02, 0.325, 0.352) | 2.3554 | 2.3550 | 5.5838 | 5.5872 |
| (−0.012, 0.365, 0.286) | 2.3410 | 2.3417 | 5.5357 | 5.5292 |
| (−0.051, 0.392, 0.371) | 2.3641 | 2.3631 | 5.5279 | 5.5241 |
| (0.004, 0.322, 0.493) | 2.3199 | 2.3198 | 5.5959 | 5.5967 |
| (−0.02, 0.325, −0.481) | 2.3058 | 2.3066 | 5.5780 | 5.5749 |
| (−0.012, 0.365, 0.453) | 2.3648 | 2.3638 | 5.5976 | 5.5998 |
| (−0.051, 0.392, −0.462) | 2.3359 | 2.3363 | 5.5336 | 5.5277 |
| (0.004, 0.488, 0.326) | 2.3354 | 2.3354 | 5.5444 | 5.5439 |
| (−0.02, 0.491, 0.352) | 2.3492 | 2.3489 | 5.5513 | 5.5494 |
| (−0.012, −0.468, 0.286) | 2.2770 | 2.2784 | 5.5062 | 5.5072 |
| (−0.051, −0.441, 0.371) | 2.3141 | 2.3153 | 5.5174 | 5.5125 |
| (0.004, 0.488, 0.493) | 2.3944 | 2.3943 | 5.5878 | 5.5877 |
| (−0.02, 0.491, −0.481) | 2.3912 | 2.3910 | 5.5780 | 5.5773 |
| (−0.012, −0.468, 0.453) | 2.3813 | 2.3810 | 5.5808 | 5.5793 |
| (−0.051, −0.441, −0.462) | 2.3777 | 2.3770 | 5.5272 | 5.5263 |
| (0.129, 0.488, 0.493) | 2.3138 | 2.3137 | 5.2544 | 5.2545 |
| (0.105, 0.491, −0.481) | 2.3388 | 2.3385 | 5.3470 | 5.3472 |
| (0.113, −0.468, 0.453) | 2.3200 | 2.3196 | 5.3256 | 5.3262 |
| (0.074, −0.441, −0.462) | 2.3639 | 2.3632 | 5.4631 | 5.4631 |
| (0.379, −0.012, 0.493) | 1.6229 | 1.6231 | 4.7573 | 4.7566 |
| (0.355, −0.009, −0.481) | 1.6479 | 1.6470 | 4.7461 | 4.7480 |
| (0.363, 0.032, 0.453) | 1.6711 | 1.6704 | 4.7604 | 4.7606 |
| (0.324, 0.059, −0.462) | 1.6821 | 1.6825 | 4.7523 | 4.7536 |
| (0.379, 0.155, 0.493) | 1.6911 | 1.6914 | 4.7845 | 4.7837 |
| (0.355, 0.158, −0.481) | 1.7045 | 1.7031 | 4.7612 | 4.7637 |
| (0.363, 0.199, 0.453) | 1.7681 | 1.7679 | 4.8067 | 4.8070 |
| (0.324, 0.226, −0.462) | 1.7884 | 1.7883 | 4.7743 | 4.7753 |
| (0.379, −0.178, 0.493) | 1.6932 | 1.6932 | 4.7892 | 4.7886 |
| (0.355, −0.175, −0.481) | 1.7432 | 1.7429 | 4.7767 | 4.7781 |
| (0.363, −0.135, 0.453) | 1.6652 | 1.6636 | 4.7602 | 4.7616 |
| (0.324, −0.108, −0.462) | 1.7607 | 1.7608 | 4.7650 | 4.7653 |
| (−0.496, −0.012, −0.007) | 1.9771 | 1.9762 | 4.7154 | 4.7172 |
| (0.48, −0.009, 0.019) | 1.9802 | 1.9787 | 4.7100 | 4.7131 |
| (0.488, 0.032, −0.047) | 1.9671 | 1.9650 | 4.7234 | 4.7278 |
| (0.449, 0.059, 0.038) | 1.9896 | 1.9905 | 4.7223 | 4.7203 |
| (−0.496, 0.155, −0.007) | 1.9525 | 1.9512 | 4.7366 | 4.7385 |
| (0.48, 0.158, 0.019) | 1.9626 | 1.9601 | 4.7321 | 4.7354 |
| (0.488, 0.199, −0.047) | 1.9265 | 1.9239 | 4.7541 | 4.7589 |
| (0.449, 0.226, 0.038) | 1.9649 | 1.9664 | 4.7582 | 4.7563 |

Over all the bands, weighted by how near each level is to its edge, the root mean square miss is 2.0 meV. The series doesn't overshoot the calculated edges.

### Valleys and band edges

A valley is a minimum of a band's distance from the gap. Minima with a barrier of under 15 meV between them count as one valley, which is placed at a point of symmetry if it holds one, and its depth is that of its lowest point. These lie within 0.3 eV of their edge. Copies are those that symmetry makes, less any that are joined in that way, and more copies or bands hold more carriers at the same energy.

| Carriers | k | Depth (eV) | Copies | Bands |
| --- | --- | --- | --- | --- |
| holes | (0, 0.5, 0.5) | 0.000 | 1 | 1 |
| electrons | (0.5, 0, 0) | 0.000 | 1 | 2 |
| electrons | (0.347, 0, 0.5) | 0.038 | 2 | 1 |

The highest valence band is 0.81 eV wide among the calculated points, and the lowest conduction band 0.96 eV.

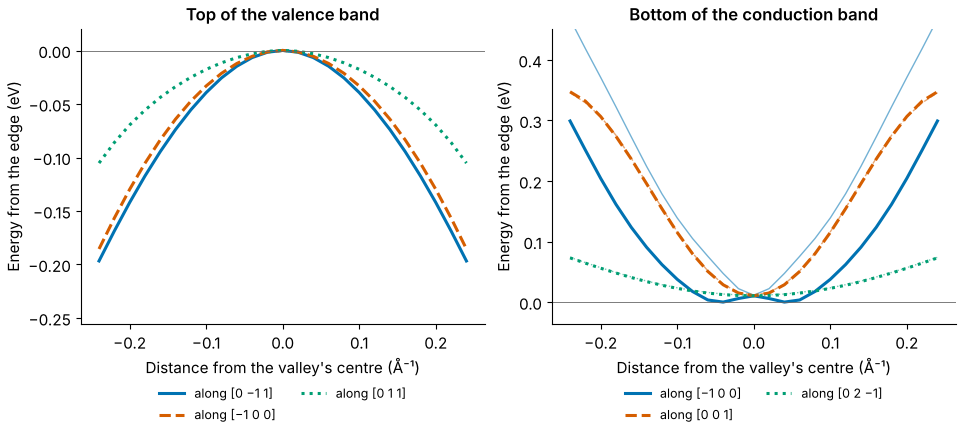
The interpolated bands of KH2Pb2AuO4 (F2) near each edge, in r²SCAN, along the three principal axes of that side's conductivity. Thick lines are the band at the edge, and thin ones any of the next three that come into view. The two panels have their own scales.

The band at the holes' edge, in eV from that edge, through k = (0, 0.5, 0.5):

| Distance (Å⁻¹) | Along [0 −1 1] | Along [−1 0 0] | Along [0 1 1] |
| --- | --- | --- | --- |
| −0.24 | −0.1967 | −0.1855 | −0.1052 |
| −0.22 | −0.1687 | −0.1566 | −0.0860 |
| −0.20 | −0.1421 | −0.1298 | −0.0696 |
| −0.18 | −0.1173 | −0.1054 | −0.0557 |
| −0.16 | −0.0945 | −0.0835 | −0.0438 |
| −0.14 | −0.0738 | −0.0641 | −0.0337 |
| −0.12 | −0.0554 | −0.0473 | −0.0250 |
| −0.10 | −0.0393 | −0.0331 | −0.0176 |
| −0.08 | −0.0256 | −0.0213 | −0.0115 |
| −0.06 | −0.0147 | −0.0121 | −0.0066 |
| −0.04 | −0.0066 | −0.0054 | −0.0030 |
| −0.02 | −0.0016 | −0.0013 | −0.0007 |
| 0.00 | 0.0001 | 0.0001 | 0.0001 |
| 0.02 | −0.0016 | −0.0013 | −0.0007 |
| 0.04 | −0.0066 | −0.0054 | −0.0030 |
| 0.06 | −0.0147 | −0.0121 | −0.0066 |
| 0.08 | −0.0256 | −0.0213 | −0.0115 |
| 0.10 | −0.0393 | −0.0331 | −0.0176 |
| 0.12 | −0.0554 | −0.0473 | −0.0250 |
| 0.14 | −0.0738 | −0.0641 | −0.0337 |
| 0.16 | −0.0945 | −0.0835 | −0.0438 |
| 0.18 | −0.1173 | −0.1054 | −0.0557 |
| 0.20 | −0.1421 | −0.1298 | −0.0696 |
| 0.22 | −0.1687 | −0.1566 | −0.0860 |
| 0.24 | −0.1967 | −0.1855 | −0.1052 |

Its rise is its mean move away from the gap at ±0.04 Å⁻¹, and a parabola has m/mₑ = 3.81 eV Å² × k² over that rise. These masses are the fitted series' at this one point, and the next section's average over all the warm carriers.

| Along | Rise (meV) | Mass (mₑ) |
| --- | --- | --- |
| [0 −1 1] | 6.70 | 0.91 |
| [−1 0 0] | 5.50 | 1.1 |
| [0 1 1] | 3.10 | 2.0 |

The band at the electrons' edge, in eV from that edge, through k = (0.5, 0, 0):

| Distance (Å⁻¹) | Along [−1 0 0] | Along [0 0 1] | Along [0 2 −1] |
| --- | --- | --- | --- |
| −0.24 | 0.2992 | 0.3474 | 0.0732 |
| −0.22 | 0.2512 | 0.3320 | 0.0645 |
| −0.20 | 0.2045 | 0.3066 | 0.0561 |
| −0.18 | 0.1615 | 0.2738 | 0.0482 |
| −0.16 | 0.1236 | 0.2363 | 0.0408 |
| −0.14 | 0.0907 | 0.1956 | 0.0340 |
| −0.12 | 0.0622 | 0.1544 | 0.0280 |
| −0.10 | 0.0378 | 0.1152 | 0.0229 |
| −0.08 | 0.0177 | 0.0800 | 0.0185 |
| −0.06 | 0.0037 | 0.0508 | 0.0151 |
| −0.04 | 0.0002 | 0.0288 | 0.0125 |
| −0.02 | 0.0061 | 0.0152 | 0.0111 |
| 0.00 | 0.0106 | 0.0106 | 0.0106 |
| 0.02 | 0.0061 | 0.0152 | 0.0111 |
| 0.04 | 0.0002 | 0.0288 | 0.0125 |
| 0.06 | 0.0037 | 0.0508 | 0.0151 |
| 0.08 | 0.0177 | 0.0800 | 0.0185 |
| 0.10 | 0.0378 | 0.1152 | 0.0229 |
| 0.12 | 0.0622 | 0.1544 | 0.0280 |
| 0.14 | 0.0907 | 0.1956 | 0.0340 |
| 0.16 | 0.1236 | 0.2363 | 0.0408 |
| 0.18 | 0.1615 | 0.2738 | 0.0482 |
| 0.20 | 0.2045 | 0.3066 | 0.0561 |
| 0.22 | 0.2512 | 0.3320 | 0.0645 |
| 0.24 | 0.2992 | 0.3474 | 0.0732 |

Its rises and masses are found in the same way. A rise that is smaller than the fit's miss gives only a rough mass.

| Along | Rise (meV) | Mass (mₑ) |
| --- | --- | --- |
| [−1 0 0] | −10.40 | bends towards the gap |
| [0 0 1] | 18.20 | 0.33 |
| [0 2 −1] | 1.90 | 3.2 |

### Effective masses

The mass that counts for conduction averages over every valley and band that the carriers occupy. With one time τ between collisions, σ = ne²τ/m, so the calculated σ/τ and n give the tensor 1/m without any knowledge of τ.

For holes at 300 K, BoltzTraP2 returned these densities and conductivities, with σ/τ in 10¹⁶ S/(m s):

| Fermi level into the band (eV) | Holes per cm³ | xx | xy | xz | yy | yz | zz |
| --- | --- | --- | --- | --- | --- | --- | --- |
| −0.210 | 1.20×10¹⁶ | 0.0270 | 0.0000 | 0.0000 | 0.0210 | −0.0087 | 0.0275 |
| −0.190 | 2.61×10¹⁶ | 0.0584 | 0.0000 | 0.0000 | 0.0456 | −0.0188 | 0.0596 |
| −0.170 | 5.65×10¹⁶ | 0.1267 | 0.0000 | 0.0000 | 0.0987 | −0.0408 | 0.1292 |
| −0.150 | 1.22×10¹⁷ | 0.2744 | 0.0000 | 0.0001 | 0.2139 | −0.0883 | 0.2800 |
| −0.130 | 2.65×10¹⁷ | 0.5940 | 0.0000 | 0.0002 | 0.4631 | −0.1911 | 0.6062 |
| −0.110 | 5.73×10¹⁷ | 1.2842 | −0.0001 | 0.0004 | 1.0011 | −0.4131 | 1.3106 |
| −0.090 | 1.23×10¹⁸ | 2.7675 | −0.0002 | 0.0008 | 2.1576 | −0.8899 | 2.8249 |
| −0.070 | 2.64×10¹⁸ | 5.9252 | −0.0004 | 0.0017 | 4.6197 | −1.9042 | 6.0505 |
| −0.050 | 5.59×10¹⁸ | 12.5168 | −0.0009 | 0.0036 | 9.7605 | −4.0172 | 12.7924 |
| −0.030 | 1.15×10¹⁹ | 25.7641 | −0.0021 | 0.0073 | 20.0985 | −8.2469 | 26.3773 |
| −0.010 | 2.28×10¹⁹ | 50.6859 | −0.0046 | 0.0137 | 39.5746 | −16.1403 | 52.0668 |
| +0.010 | 4.22×10¹⁹ | 93.2015 | −0.0098 | 0.0230 | 72.9080 | −29.4046 | 96.3105 |
| +0.030 | 7.23×10¹⁹ | 157.6950 | −0.0188 | 0.0320 | 123.8140 | −49.0161 | 164.4920 |

Between those rows, the 1.0×10¹⁷ holes per cm³ of a net doping of 10¹⁷ have this σ/τ, in the same unit:

```
    0.2242     0.0000     0.0001
    0.0000     0.1748    -0.0721
    0.0001    -0.0721     0.2288
```

Dividing by ne²/mₑ = 0.2818, also in that unit, gives 1/m in 1/mₑ:

```
    0.796     0.000     0.000
    0.000     0.620    -0.256
    0.000    -0.256     0.812
```

Its principal masses are 1.0 along [0 −1 1], 1.3 along [1 0 0] and 2.3 along [0 1 1]. The conductivity mass of grains side by side is their harmonic mean, 1.35 mₑ. The Fermi level lies 0.155 eV from the edge, inside the gap, where one parabolic band of free electrons would hold 6.19×10¹⁶ per cm³. The density-of-states mass is therefore (1.00×10¹⁷/6.19×10¹⁶)^(2/3) = 1.38 mₑ.

With four different tenths of the k-points left out of the fit, though never the two at the edges, the conductivity mass is 1.333, 1.337, 1.350 and 1.350. Its largest change, 0.013 mₑ, is taken as the error from the sampling.

For electrons at 300 K, BoltzTraP2 returned these densities and conductivities, with σ/τ in 10¹⁶ S/(m s):

| Fermi level into the band (eV) | Electrons per cm³ | xx | xy | xz | yy | yz | zz |
| --- | --- | --- | --- | --- | --- | --- | --- |
| −0.220 | 1.12×10¹⁶ | 0.0710 | 0.0000 | −0.0001 | 0.0219 | 0.0255 | 0.0542 |
| −0.200 | 2.42×10¹⁶ | 0.1539 | 0.0001 | −0.0002 | 0.0474 | 0.0553 | 0.1174 |
| −0.180 | 5.25×10¹⁶ | 0.3335 | 0.0002 | −0.0003 | 0.1028 | 0.1198 | 0.2544 |
| −0.160 | 1.14×10¹⁷ | 0.7226 | 0.0004 | −0.0007 | 0.2227 | 0.2596 | 0.5512 |
| −0.140 | 2.47×10¹⁷ | 1.5652 | 0.0009 | −0.0016 | 0.4824 | 0.5623 | 1.1941 |
| −0.120 | 5.34×10¹⁷ | 3.3877 | 0.0019 | −0.0034 | 1.0439 | 1.2169 | 2.5845 |
| −0.100 | 1.15×10¹⁸ | 7.3193 | 0.0041 | −0.0073 | 2.2549 | 2.6287 | 5.5842 |
| −0.080 | 2.48×10¹⁸ | 15.7555 | 0.0090 | −0.0157 | 4.8514 | 5.6568 | 12.0216 |
| −0.060 | 5.31×10¹⁸ | 33.6540 | 0.0197 | −0.0332 | 10.3514 | 12.0747 | 25.6827 |
| −0.040 | 1.12×10¹⁹ | 70.7859 | 0.0438 | −0.0685 | 21.7226 | 25.3598 | 54.0350 |
| −0.020 | 2.30×10¹⁹ | 144.7120 | 0.0987 | −0.1348 | 44.2026 | 51.6851 | 110.5030 |
| 0.000 | 4.52×10¹⁹ | 282.4870 | 0.2229 | −0.2446 | 85.5372 | 100.2930 | 215.7050 |
| +0.020 | 8.36×10¹⁹ | 517.5920 | 0.4896 | −0.3895 | 154.4960 | 181.9410 | 394.8030 |

Between those rows, the 1.0×10¹⁷ electrons per cm³ of a net doping of 10¹⁷ have this σ/τ, in the same unit:

```
    0.6349     0.0004    -0.0006
    0.0004     0.1957     0.2281
   -0.0006     0.2281     0.4844
```

Dividing by ne²/mₑ = 0.2818, also in that unit, gives 1/m in 1/mₑ:

```
    2.253     0.001    -0.002
    0.001     0.694     0.809
   -0.002     0.809     1.719
```

Its principal masses are 0.44 along [1 0 0], 0.46 along [0 0 1] and 4.0 along [0 2 −1]. The conductivity mass of grains side by side is their harmonic mean, 0.643 mₑ. The Fermi level lies 0.163 eV from the edge, inside the gap, where one parabolic band of free electrons would hold 4.52×10¹⁶ per cm³. The density-of-states mass is therefore (1.00×10¹⁷/4.52×10¹⁶)^(2/3) = 1.70 mₑ.

With four different tenths of the k-points left out of the fit, though never the two at the edges, the conductivity mass is 0.6444, 0.6433, 0.6439 and 0.6426. Its largest change, 0.0015 mₑ, is taken as the error from the sampling. BoltzTraP2's four fits and sums, for both carriers, took 47 s on 4 CPUs (AMD EPYC).

Hotter carriers reach further from the edge, where a band is no longer a parabola and other valleys begin:

| Carriers | T (K) | Lightest | Middle | Heaviest | Conductivity mass | Density-of-states mass |
| --- | --- | --- | --- | --- | --- | --- |
| holes | 300 | 1.01 | 1.26 | 2.26 | 1.35 | 1.38 |
| holes | 600 | 1.11 | 1.40 | 2.27 | 1.46 | 1.44 |
| holes | 900 | 1.29 | 1.60 | 2.56 | 1.67 | 1.53 |
| electrons | 300 | 0.444 | 0.462 | 4.02 | 0.643 | 1.70 |
| electrons | 600 | 0.495 | 0.574 | 4.87 | 0.756 | 2.07 |
| electrons | 900 | 0.550 | 0.730 | 5.50 | 0.890 | 2.25 |

### The undoped crystal

A band holds carriers as N = 2(m kT/2πħ²)^(3/2) levels at its edge would, with m the density-of-states mass above. Heat then excites nᵢ = √(N_c N_v) exp(−E_g/2kT) of each kind. The gap is 2.312 + 1.201 = 3.513 eV, with the correction from the dielectric-dependent hybrid of r²SCAN, and is kept at its value for atoms at rest. Hybrids differ in how much exact exchange they mix in, and so in the gap. In the calculation of this polymorph's optics, HSE06 widens it by 2.768 − 2.280 = 0.488 eV. That would multiply nᵢ at 300 K by exp((1.201 − 0.488) eV/2kT), which is about 9.7×10⁵, and shows how uncertain nᵢ is.

| T (K) | N_c (per cm³) | N_v (per cm³) | E_g/2kT | nᵢ (per cm³) | Fermi level above the valence top (eV) |
| --- | --- | --- | --- | --- | --- |
| 300 | 5.55×10¹⁹ | 4.06×10¹⁹ | 67.94 | 1.48×10⁻¹⁰ | 1.752 |
| 600 | 2.11×10²⁰ | 1.23×10²⁰ | 33.97 | 2.84×10⁵ | 1.742 |
| 900 | 4.39×10²⁰ | 2.47×10²⁰ | 22.65 | 4.81×10¹⁰ | 1.734 |

### The Hall effect

With one kind of carrier alone, a Hall measurement gives n/r in place of the carriers' density n. With one time between collisions, the factor r is 1 for a single parabolic band, and departs from it where bands are warped or where light and heavy carriers conduct together. The sums were taken on a mesh of 99×75×75. For each carrier, S is the sum of v²(−∂f/∂E) along an axis, in 1/mₑ, and A is that of the slopes times the band's curvature in the plane of two axes, in 1/mₑ². For a field along axis 3, r₃ = A₁₂/(S₁S₂), and likewise for the others. None is given where the carriers would have to move along an axis with a mass over 3, since they would hop. A time that changes with energy would raise r. The fit and these sums took 37 s on 16 CPUs (Intel Xeon).

For holes, axes 1, 2 and 3 lie along [0 −1 1], [−1 0 0] and [0 1 1].

| T (K) | Per cm³ | S₁ | S₂ | S₃ | A₂₃ | A₁₃ | A₁₂ | r₁ | r₂ | r₃ |
| --- | --- | --- | --- | --- | --- | --- | --- | --- | --- | --- |
| 300 | 10¹⁷ | 0.9895 | 0.7957 | 0.4429 | 0.3395 | 0.4329 | 0.7870 | 0.96 | 0.99 | 1.00 |
| 300 | 10¹⁹ | 0.9862 | 0.7926 | 0.4432 | 0.3374 | 0.4314 | 0.7811 | 0.96 | 0.99 | 1.00 |
| 300 | 10²⁰ | 0.9611 | 0.7666 | 0.4500 | 0.3221 | 0.4242 | 0.7350 | 0.93 | 0.98 | 1.00 |
| 600 | 10¹⁷ | 0.9026 | 0.7160 | 0.4412 | 0.2769 | 0.3924 | 0.6531 | 0.88 | 0.99 | 1.01 |
| 600 | 10¹⁹ | 0.9003 | 0.7139 | 0.4412 | 0.2752 | 0.3913 | 0.6496 | 0.87 | 0.99 | 1.01 |
| 600 | 10²⁰ | 0.8796 | 0.6952 | 0.4401 | 0.2600 | 0.3813 | 0.6185 | 0.85 | 0.99 | 1.01 |
| 900 | 10¹⁷ | 0.7729 | 0.6258 | 0.3936 | 0.1963 | 0.3125 | 0.5104 | 0.80 | 1.03 | 1.06 |
| 900 | 10¹⁹ | 0.7706 | 0.6242 | 0.3929 | 0.1948 | 0.3111 | 0.5078 | 0.79 | 1.03 | 1.06 |
| 900 | 10²⁰ | 0.7506 | 0.6096 | 0.3862 | 0.1818 | 0.2990 | 0.4846 | 0.77 | 1.04 | 1.06 |

For electrons, axes 1, 2 and 3 lie along [−1 0 0], [0 0 1] and [0 2 −1].

| T (K) | Per cm³ | S₁ | S₂ | S₃ | A₂₃ | A₁₃ | A₁₂ | r₃ |
| --- | --- | --- | --- | --- | --- | --- | --- | --- |
| 300 | 10¹⁷ | 2.254 | 2.165 | 0.2488 | 0.5075 | 0.5109 | 4.738 | 0.97 |
| 300 | 10¹⁹ | 2.245 | 2.155 | 0.2477 | 0.5014 | 0.5049 | 4.701 | 0.97 |
| 300 | 10²⁰ | 2.189 | 2.079 | 0.2390 | 0.4534 | 0.4595 | 4.435 | 0.97 |
| 600 | 10¹⁷ | 2.020 | 1.742 | 0.2057 | 0.2829 | 0.2991 | 3.542 | 1.01 |
| 600 | 10¹⁹ | 2.017 | 1.736 | 0.2052 | 0.2801 | 0.2965 | 3.527 | 1.01 |
| 600 | 10²⁰ | 1.992 | 1.691 | 0.2006 | 0.2563 | 0.2741 | 3.401 | 1.01 |
| 900 | 10¹⁷ | 1.819 | 1.369 | 0.1818 | 0.1451 | 0.1718 | 2.653 | 1.06 |
| 900 | 10¹⁹ | 1.817 | 1.365 | 0.1815 | 0.1436 | 0.1704 | 2.644 | 1.07 |
| 900 | 10²⁰ | 1.800 | 1.333 | 0.1792 | 0.1303 | 0.1582 | 2.563 | 1.07 |

### Limits

A mass's error bar is its largest change when a tenth of the k-points is left out of the fit. That covers the sampling alone, and not the functional or the model. Along [0 2 −1] the electrons' mass is over 3, so their motion that way would be by hopping, and band transport's values along it aren't to be believed. Two of the electrons' bands meet within 0.1 eV of the edge. The series rounds such a crossing, which can move the mass by more than its error bar. Spin–orbit coupling is left out of F2-1, though heavy elements make up much of a band edge in the run that relaxed the cell, so that side's mass is uncertain. No Boltzmann mobility is given. It would need the static permittivity and the elastic constants of this cell from DFT. Whether the crystal can be doped is a question for its defects.

## Thermoelectric transport in KH2Pb2AuO4 (F2)

The bands are VASP's, in r²SCAN, with a Hubbard U where the polymorph has one.

The values are those of state F2-1, which stands for the polymorph. The bands, and any rates of scattering, are those of the calculation of the carriers.

### From the bands alone

The Seebeck coefficient S is the mean entropy that a carrier takes with it, over its charge. It depends on how the time between collisions changes with energy, and not on its size, so with few carriers, all of one kind, the bands nearly settle it. Rigid bands are filled to each doping. Two simple models show how much it hangs on the scattering: one time for all carriers, and a rate in proportion to the density of states, as sound waves give. σ/τ is the conductivity for each second of that one time. A mean S is tr(σS)/tr σ, in which each direction counts by its conductivity, so off-diagonal terms can put it outside the three entries shown. The second model's rate can turn the sign of S, which is that model's doing and no prediction. Where heat excites about as many carriers as the doping gives, electrons and holes cancel in S, which then hangs on the gap and on the ratio of their times.

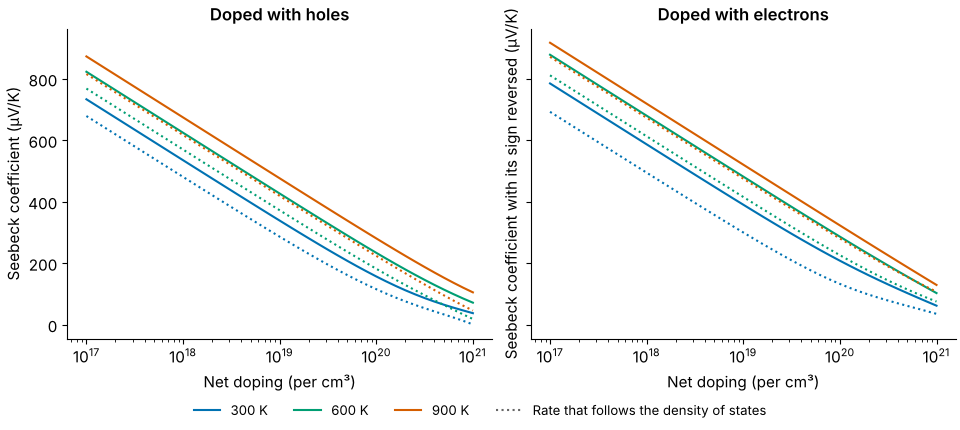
The Seebeck coefficient of KH2Pb2AuO4 (F2) from its bands alone, for grains side by side. Solid lines give every carrier the same time between collisions, and dotted ones a rate of scattering in proportion to the density of states.

With holes, BoltzTraP2's sums give the following, with S in μV/K:

| T (K) | Net doping per cm³ | Fermi level into the band (eV) | S xx | S yy | S zz | Mean S | Mean S in the second model | σ/τ (S/(m s)) |
| --- | --- | --- | --- | --- | --- | --- | --- | --- |
| 300 | 10¹⁷ | −0.155 | +730 | +735 | +739 | +734 | +679 | 2.09×10¹⁵ |
| 300 | 3×10¹⁷ | −0.127 | +636 | +640 | +645 | +639 | +584 | 6.28×10¹⁵ |
| 300 | 10¹⁸ | −0.095 | +532 | +537 | +541 | +535 | +481 | 2.09×10¹⁶ |
| 300 | 3×10¹⁸ | −0.067 | +438 | +442 | +447 | +441 | +387 | 6.27×10¹⁶ |
| 300 | 10¹⁹ | −0.034 | +336 | +340 | +345 | +339 | +286 | 2.09×10¹⁷ |
| 300 | 3×10¹⁹ | −0.001 | +245 | +250 | +254 | +248 | +199 | 6.23×10¹⁷ |
| 300 | 10²⁰ | +0.044 | +153 | +159 | +163 | +157 | +115 | 2.05×10¹⁸ |
| 300 | 3×10²⁰ | +0.109 | +86 | +91 | +94 | +89 | +56 | 5.93×10¹⁸ |
| 300 | 10²¹ | +0.233 | +41 | +33 | +36 | +37 | +1 | 1.67×10¹⁹ |
| 600 | 10¹⁷ | −0.368 | +821 | +822 | +829 | +823 | +768 | 1.93×10¹⁵ |
| 600 | 3×10¹⁷ | −0.311 | +727 | +728 | +734 | +728 | +674 | 5.80×10¹⁵ |
| 600 | 10¹⁸ | −0.249 | +623 | +624 | +630 | +625 | +570 | 1.93×10¹⁶ |
| 600 | 3×10¹⁸ | −0.191 | +528 | +530 | +536 | +530 | +476 | 5.80×10¹⁶ |
| 600 | 10¹⁹ | −0.128 | +425 | +426 | +432 | +427 | +372 | 1.93×10¹⁷ |
| 600 | 3×10¹⁹ | −0.069 | +332 | +333 | +339 | +333 | +280 | 5.77×10¹⁷ |
| 600 | 10²⁰ | +0.003 | +233 | +233 | +239 | +234 | +182 | 1.89×10¹⁸ |
| 600 | 3×10²⁰ | +0.085 | +151 | +146 | +153 | +150 | +100 | 5.42×10¹⁸ |
| 600 | 10²¹ | +0.214 | +83 | +58 | +70 | +72 | +18 | 1.47×10¹⁹ |
| 900 | 10¹⁷ | −0.606 | +877 | +866 | +878 | +873 | +816 | 1.68×10¹⁵ |
| 900 | 3×10¹⁷ | −0.521 | +782 | +771 | +784 | +778 | +721 | 5.05×10¹⁵ |
| 900 | 10¹⁸ | −0.427 | +679 | +667 | +680 | +675 | +617 | 1.68×10¹⁶ |
| 900 | 3×10¹⁸ | −0.342 | +584 | +573 | +585 | +580 | +523 | 5.05×10¹⁶ |
| 900 | 10¹⁹ | −0.248 | +480 | +469 | +482 | +476 | +419 | 1.68×10¹⁷ |
| 900 | 3×10¹⁹ | −0.161 | +387 | +375 | +388 | +382 | +325 | 5.01×10¹⁷ |
| 900 | 10²⁰ | −0.061 | +286 | +272 | +286 | +281 | +224 | 1.64×10¹⁸ |
| 900 | 3×10²⁰ | +0.042 | +199 | +181 | +196 | +192 | +135 | 4.66×10¹⁸ |
| 900 | 10²¹ | +0.187 | +117 | +87 | +111 | +105 | +46 | 1.28×10¹⁹ |

With four different tenths of the k-points left out of the fit, the mean S at 300 K and 10¹⁹ holes per cm³ is +337.4, +338.7, +339.1 and +339.4.

With electrons, BoltzTraP2's sums give the following, with S in μV/K:

| T (K) | Net doping per cm³ | Fermi level into the band (eV) | S xx | S yy | S zz | Mean S | Mean S in the second model | σ/τ (S/(m s)) |
| --- | --- | --- | --- | --- | --- | --- | --- | --- |
| 300 | 10¹⁷ | −0.163 | −788 | −770 | −793 | −785 | −693 | 4.38×10¹⁵ |
| 300 | 3×10¹⁷ | −0.135 | −693 | −675 | −699 | −690 | −598 | 1.31×10¹⁶ |
| 300 | 10¹⁸ | −0.104 | −590 | −572 | −595 | −587 | −495 | 4.38×10¹⁶ |
| 300 | 3×10¹⁸ | −0.075 | −496 | −478 | −501 | −493 | −401 | 1.31×10¹⁷ |
| 300 | 10¹⁹ | −0.043 | −394 | −376 | −398 | −391 | −300 | 4.36×10¹⁷ |
| 300 | 3×10¹⁹ | −0.012 | −304 | −285 | −307 | −300 | −213 | 1.30×10¹⁸ |
| 300 | 10²⁰ | +0.026 | −212 | −194 | −212 | −208 | −133 | 4.23×10¹⁸ |
| 300 | 3×10²⁰ | +0.072 | −139 | −122 | −132 | −134 | −81 | 1.21×10¹⁹ |
| 300 | 10²¹ | +0.152 | −71 | −68 | −47 | −62 | −35 | 3.51×10¹⁹ |
| 600 | 10¹⁷ | −0.396 | −889 | −877 | −870 | −878 | −811 | 3.73×10¹⁵ |
| 600 | 3×10¹⁷ | −0.339 | −794 | −782 | −775 | −784 | −717 | 1.12×10¹⁶ |
| 600 | 10¹⁸ | −0.277 | −691 | −679 | −671 | −680 | −613 | 3.73×10¹⁶ |
| 600 | 3×10¹⁸ | −0.220 | −596 | −584 | −577 | −585 | −519 | 1.12×10¹⁷ |
| 600 | 10¹⁹ | −0.157 | −493 | −481 | −473 | −482 | −416 | 3.72×10¹⁷ |
| 600 | 3×10¹⁹ | −0.099 | −399 | −387 | −379 | −388 | −323 | 1.11×10¹⁸ |
| 600 | 10²⁰ | −0.032 | −297 | −287 | −276 | −286 | −226 | 3.65×10¹⁸ |
| 600 | 3×10²⁰ | +0.036 | −209 | −201 | −183 | −197 | −147 | 1.05×10¹⁹ |
| 600 | 10²¹ | +0.136 | −117 | −120 | −82 | −103 | −75 | 3.06×10¹⁹ |
| 900 | 10¹⁷ | −0.651 | −931 | −928 | −901 | −918 | −872 | 3.17×10¹⁵ |
| 900 | 3×10¹⁷ | −0.565 | −837 | −833 | −807 | −823 | −777 | 9.50×10¹⁵ |
| 900 | 10¹⁸ | −0.472 | −733 | −730 | −703 | −719 | −673 | 3.17×10¹⁶ |
| 900 | 3×10¹⁸ | −0.387 | −638 | −635 | −608 | −624 | −579 | 9.49×10¹⁶ |
| 900 | 10¹⁹ | −0.293 | −535 | −531 | −505 | −521 | −475 | 3.16×10¹⁷ |
| 900 | 3×10¹⁹ | −0.207 | −440 | −437 | −410 | −426 | −381 | 9.45×10¹⁷ |
| 900 | 10²⁰ | −0.110 | −337 | −335 | −306 | −323 | −281 | 3.11×10¹⁸ |
| 900 | 3×10²⁰ | −0.015 | −244 | −244 | −211 | −230 | −193 | 9.01×10¹⁸ |
| 900 | 10²¹ | +0.111 | −145 | −148 | −107 | −129 | −107 | 2.66×10¹⁹ |

With four different tenths of the k-points left out of the fit, the mean S at 300 K and 10¹⁹ electrons per cm³ is −391.0, −390.8, −391.4 and −390.7.

### Limits

The error bar on a Seebeck coefficient from the bands alone is its largest change when a tenth of the k-points is left out of the fit. That covers the sampling alone, and not the functional or the model. Along [0 2 −1] the electrons' mass is over 3, so their motion that way would be by hopping, and band transport's values along it aren't to be believed. Two of the electrons' bands meet within 0.1 eV of the edge. The series rounds such a crossing, which can move the mass by more than its error bar. Spin–orbit coupling is left out of F2-1, though heavy elements make up much of a band edge in the run that relaxed the cell, so that side's mass is uncertain. No power factor is given. It would need the static permittivity and the elastic constants of this cell from DFT. The bands are taken as rigid, and as they are at 0 K. Whether the crystal can be doped so far, or survives these temperatures, isn't decided here.
